# Simulated properties of Fr5Hg, polymorph S9

Fr5Hg is treated as an alloy, with no charges. A structure search gave the polymorphs and their orderings their names. PET-MAD and PET-OMat are open learned potentials, and are named wherever they're used. These logs supplement a report on the compound, whose other calculations supply the inputs that aren't derived here.

S17, an ordered state of polymorph S9, as partly relaxed in r²SCAN+rVV10 with no U, in fractional coordinates:
P1; a 5.160, b 19.356, c 46.925, α 79.6, β 88.7, γ 88.9
Fr 0.004 0.977 0.995
Fr 0.739 0.727 0.998
Fr 0.877 0.395 0.896
Fr 0.664 0.144 0.896
Fr 0.337 0.293 0.799
Fr 0.565 0.538 0.800
Fr 0.716 0.204 0.699
Fr 0.954 0.458 0.699
Fr 0.290 0.778 0.503
Fr 0.645 0.617 0.602
Fr 0.042 0.529 0.504
Fr 0.376 0.368 0.602
Fr 0.348 0.272 0.505
Fr 0.534 0.440 0.404
Fr 0.808 0.358 0.305
Fr 0.299 0.620 0.305
Fr 0.330 0.657 0.201
Fr 0.840 0.908 0.195
Fr 0.109 0.557 0.100
Fr 0.375 0.811 0.089
Fr 0.532 0.477 0.001
Fr 0.263 0.229 0.999
Fr 0.391 0.891 0.899
Fr 0.115 0.640 0.901
Fr 0.779 0.788 0.802
Fr 0.060 0.040 0.801
Fr 0.212 0.704 0.700
Fr 0.464 0.952 0.703
Fr 0.097 0.113 0.604
Fr 0.868 0.864 0.603
Fr 0.540 0.023 0.503
Fr 0.718 0.689 0.405
Fr 0.936 0.945 0.405
Fr 0.139 0.191 0.403
Fr 0.838 0.864 0.301
Fr 0.349 0.102 0.301
Fr 0.347 0.155 0.196
Fr 0.826 0.405 0.202
Fr 0.626 0.060 0.095
Fr 0.871 0.310 0.102
Hg 0.329 0.804 0.249
Hg 0.819 0.552 0.254
Hg 0.828 0.720 0.252
Hg 0.327 0.468 0.254
Hg 0.321 0.297 0.253
Hg 0.844 0.048 0.248
Hg 0.835 0.215 0.250
Hg 0.340 0.966 0.249
Fr has 3 to 10 neighbours at 3.76–5.20 Å; Hg has 7 or 8 neighbours at 2.99–4.16 Å (uncounted ones from 3.07).

A calculation below may use another cell or other axes, or relax the structure again.

## Thermal expansion and heat capacity of polymorph S9

The potential here is PET-MAD (pet-mad-s v1.6.0), an open one that learned r²SCAN and covers these elements. It has no spin–orbit coupling, and no bar covers that. Fr is given a mass of 223.02, and the heat and damage of radioactive decay are left out.

### Polymorph S9

The structure (P1, 48 atoms) was taken from DFT and relaxed again in PET-MAD, since phonons need a structure at rest in the forces that are used. Its volume went from 95.996 to 106.819 Å³ per atom, a change of 11.3%, and the furthest that an atom moved within the cell was 0.698 Å. The conventional cell is then a = 5.312, b = 20.186 and c = 48.498 Å, with α = 80.5°, β = 88.7° and γ = 89.4°.

The force constants come from moving each of the 48 atoms of the primitive cell by ±0.02 Å along three axes, in a supercell of 192 atoms whose shortest repeat is 21.2 Å. On a mesh of 22×6×2 wave vectors, which avoids Γ, the frequencies reach 2.39 THz and average 1.16 THz. As interpolated, the lowest is imaginary, at 0.19i THz, and the 0.27% of the modes that are imaginary or under 0.1 THz are left out of every sum.

The softest interpolated modes were calculated again in supercells that hold their wave vectors, which are given in the conventional cell's reciprocal axes.

| q | Atoms in the supercell | Lowest mode as interpolated (THz) | Calculated directly (THz) |
| --- | --- | --- | --- |
| (−1/3, −1/15, 4/15) | 720 | 0.20i | 0.40 |
| (1/2, 1/2, 0) | 96 | 0.13i | 0.43 |
| (1/3, 0, 0) | 144 | 0.17i | 0.40 |

The harmonic modes give the following.

| T (K) | Heat capacity at a fixed cell (J/(K mol of atoms)) | Vibrational entropy (J/(K mol of atoms)) |
| --- | --- | --- |
| 50 | 22.11 | 26.48 |
| 100 | 24.12 | 42.64 |
| 150 | 24.54 | 52.51 |
| 200 | 24.68 | 59.60 |
| 250 | 24.75 | 65.11 |
| 300 | 24.79 | 69.63 |
| 350 | 24.81 | 73.45 |
| 400 | 24.83 | 76.77 |
| 450 | 24.84 | 79.69 |
| 500 | 24.85 | 82.31 |
| 600 | 24.85 | 86.84 |
| 700 | 24.86 | 90.67 |
| 800 | 24.86 | 93.99 |
| 900 | 24.87 | 96.92 |
| 1000 | 24.87 | 99.54 |

As a test, six supercells were drawn from the harmonic phonons' own distribution of displacements, with zero-point motion. This is the rms force that the harmonic constants miss in them, as a share of the whole, at the first of 100, 300 and 600 K where it passes 40%. A large share need not shift an element's mean frequency much.

| T (K) | All atoms of S9 | Hg | Fr |
| --- | --- | --- | --- |
| 100 | 55% | 62% | 52% |

Polymorph S9's thermal expansion couldn't be calculated. To first order, warming to 300 K would strain it by −0.8% in the mean and 7.8% along one direction, and that theory is used only up to 1.7% and 3%. On the 22×6×2 mesh that gives the expansion, which can miss softer modes between its points, its lowest interpolated branch reaches 0.19i THz, and so soft a branch can make the strains from warming far too large. For these phonons DFT's structure of S9 was relaxed afresh in PET-MAD, which changed it by 11.3% in volume and up to 0.70 Å in an atom's place. The phonons are those of the result, which can differ from the search's structure too. With the force constants interpolated between the supercell's own wave vectors, S9 has imaginary modes down to 0.20i THz, which are left out of any sum that meets them. At q = (−1/3, −1/15, 4/15) in the conventional cell's reciprocal axes, interpolation gives 0.20i THz, and a supercell that holds that wave vector gives 0.40 THz. So that mode is an artefact of the interpolation. In S9 55% of the rms force at 100 K isn't harmonic, so its values at that temperature and above are rough. Values above room temperature assume that the phase survives. The electrons' heat capacity is left out.

## Thermal conductivity of the lattice of polymorph S9

The potential here is PET-MAD (pet-mad-s v1.6.0), an open one that learned r²SCAN and covers these elements. It has no spin–orbit coupling, and no bar covers that. Fr is given a mass of 223.02, and the heat and damage of radioactive decay are left out.

Phonons carry heat in two ways. Each mode travels as a particle until it is scattered, which gives κ = Σ c·v·v·τ/V from its heat capacity c, group velocity v and lifetime τ. Where branches lie closer together than their widths, heat also passes between them like a wave. That second part, the coherence, comes from the terms of the Green–Kubo formula that join two different branches at one wave vector, each weighted by a Lorentzian of their difference in frequency with the sum of their widths. It is negligible in simple crystals, but its share grows with temperature, and it can dominate in large or soft cells. Both need the modes' widths, and so the cubic part of the energy.

### Polymorph S9

The structure (48 atoms in the primitive cell) is at rest in the potential, and its harmonic constants come from a supercell of 192 atoms.

#### How anharmonic it is

Six supercells were drawn at each temperature from the harmonic phonons' own distribution of displacements, with zero-point motion and without modes under 0.3 THz. The measure is the rms of the force that the harmonic constants miss, over the rms of the whole force. Perturbation theory is taken here to be rough where that passes 0.4.

| T (K) | All atoms | Hg | Fr |
| --- | --- | --- | --- |
| 100 | 0.554 | 0.622 | 0.524 |
| 300 | 0.917 | 0.878 | 1.022 |
| 600 | 0.997 | 0.994 | 1.306 |

#### Third-order force constants

Each atom of the primitive cell was moved by ±0.03 Å along each axis, together with each atom within 7.00 Å of it, in a supercell of 144 atoms. That took 30,384 supercells. From the force F on a third atom, Φ = −[F(+,+) − F(+,−) − F(−,+) + F(−,−)]/(4h²), where h is the step. The constants were kept for the 8,466 ordered sets of three atoms, the first in the primitive cell, that all lie within that range of one another. They should not depend on the order of the three, and averaging over the orders changed them by 1.80%. They should also sum to zero over any one atom, since moving the whole crystal costs nothing. The cut-off breaks that rule slightly, and restoring it changed them by 14.36%.

#### Widths

A mode decays into two others, or merges with one, at a rate given by the golden rule, and its width is that rate over 2π. The sum runs over a mesh of 117 wave vectors, of which 59 are distinct, with tetrahedra for the conservation of energy. Natural isotopes add a width that doesn't depend on temperature. Widths here are full widths in THz, and a lifetime is τ = 1/(2π × width). These are the optical modes at Γ. The rule fails for a mode that is wider than its frequency, and overstates the isotopes' width in a flat branch.

| Mode | THz | Width at 100 K | 300 K | 600 K | From isotopes | Lifetime at 300 K (ps) |
| --- | --- | --- | --- | --- | --- | --- |
| 4 | 0.12 | 0.0704 | overdamped | overdamped | 0.0000 | overdamped |
| 5 | 0.16 | 0.1185 | overdamped | overdamped | 0.0000 | overdamped |
| 6 | 0.22 | 0.1049 | overdamped | overdamped | 0.0000 | overdamped |
| 7 | 0.26 | 0.2311 | overdamped | overdamped | 0.0000 | overdamped |
| 8 | 0.29 | 0.1839 | overdamped | overdamped | 0.0000 | overdamped |
| 9 | 0.30 | 0.2484 | overdamped | overdamped | 0.0000 | overdamped |
| 10 | 0.33 | 0.1614 | overdamped | overdamped | 0.0000 | overdamped |
| 11 | 0.34 | 0.1107 | overdamped | overdamped | 0.0000 | overdamped |
| 12 | 0.34 | 0.1178 | overdamped | overdamped | 0.0000 | overdamped |
| 13 | 0.36 | 0.1898 | overdamped | overdamped | 0.0000 | overdamped |
| 14 | 0.38 | 0.1464 | overdamped | overdamped | 0.0000 | overdamped |
| 15 | 0.39 | 0.1032 | 0.3133 | overdamped | 0.0000 | 0.508 |
| 16 | 0.41 | 0.1744 | overdamped | overdamped | 0.0000 | overdamped |
| 17 | 0.42 | 0.1986 | overdamped | overdamped | 0.0000 | overdamped |
| 18 | 0.44 | 0.1786 | overdamped | overdamped | 0.0000 | overdamped |
| 19 | 0.44 | 0.1415 | 0.4298 | overdamped | 0.0000 | 0.370 |
| 20 | 0.45 | 0.1543 | overdamped | overdamped | 0.0000 | overdamped |
| 21 | 0.46 | 0.1291 | 0.3909 | overdamped | 0.0000 | 0.407 |
| 22 | 0.47 | 0.2095 | overdamped | overdamped | 0.0000 | overdamped |
| 23 | 0.47 | 0.2000 | overdamped | overdamped | 0.0000 | overdamped |
| 24 | 0.48 | 0.2003 | overdamped | overdamped | 0.0000 | overdamped |
| 25 | 0.49 | 0.0900 | 0.2733 | overdamped | 0.0000 | 0.582 |
| 26 | 0.50 | 0.1756 | overdamped | overdamped | 0.0000 | overdamped |
| 27 | 0.51 | 0.1323 | 0.4011 | overdamped | 0.0000 | 0.397 |
| 28 | 0.52 | 0.1614 | 0.4891 | overdamped | 0.0000 | 0.325 |
| 29 | 0.54 | 0.1578 | 0.4784 | overdamped | 0.0000 | 0.333 |
| 30 | 0.56 | 0.1227 | 0.3717 | overdamped | 0.0000 | 0.428 |
| 31 | 0.58 | 0.2201 | overdamped | overdamped | 0.0000 | overdamped |
| 32 | 0.60 | 0.2550 | overdamped | overdamped | 0.0000 | overdamped |
| 33 | 0.62 | 0.1884 | 0.5706 | overdamped | 0.0000 | 0.279 |
| 34 | 0.63 | 0.2154 | overdamped | overdamped | 0.0000 | overdamped |
| 35 | 0.63 | 0.3463 | overdamped | overdamped | 0.0000 | overdamped |
| 36 | 0.66 | 0.4243 | overdamped | overdamped | 0.0000 | overdamped |
| 37 | 0.67 | 0.2625 | overdamped | overdamped | 0.0000 | overdamped |
| 38 | 0.68 | 0.2330 | overdamped | overdamped | 0.0000 | overdamped |
| 39 | 0.69 | 0.2097 | 0.6352 | overdamped | 0.0000 | 0.251 |
| 40 | 0.70 | 0.1665 | 0.5042 | overdamped | 0.0000 | 0.316 |
| 41 | 0.72 | 0.2430 | overdamped | overdamped | 0.0000 | overdamped |
| 42 | 0.74 | 0.2653 | overdamped | overdamped | 0.0000 | overdamped |
| 43 | 0.74 | 0.2432 | 0.7356 | overdamped | 0.0000 | 0.216 |
| 44 | 0.76 | 0.2019 | 0.6105 | overdamped | 0.0000 | 0.261 |
| 45 | 0.76 | 0.2883 | overdamped | overdamped | 0.0000 | overdamped |
| 46 | 0.78 | 0.2051 | 0.6203 | overdamped | 0.0000 | 0.257 |
| 47 | 0.81 | 0.2181 | 0.6606 | overdamped | 0.0000 | 0.241 |
| 48 | 0.82 | 0.2865 | overdamped | overdamped | 0.0000 | overdamped |
| 49 | 0.82 | 0.2599 | 0.7864 | overdamped | 0.0000 | 0.202 |
| 50 | 0.84 | 0.2852 | overdamped | overdamped | 0.0000 | overdamped |
| 51 | 0.85 | 0.1400 | 0.4238 | overdamped | 0.0000 | 0.376 |
| 52 | 0.85 | 0.2176 | 0.6584 | overdamped | 0.0000 | 0.242 |
| 53 | 0.86 | 0.1544 | 0.4674 | overdamped | 0.0000 | 0.341 |
| 54 | 0.87 | 0.3079 | overdamped | overdamped | 0.0000 | overdamped |
| 55 | 0.90 | 0.3736 | overdamped | overdamped | 0.0000 | overdamped |
| 56 | 0.92 | 0.2681 | 0.8103 | overdamped | 0.0000 | 0.196 |
| 57 | 0.92 | 0.2705 | 0.8174 | overdamped | 0.0000 | 0.195 |
| 58 | 0.94 | 0.2118 | 0.6411 | overdamped | 0.0000 | 0.248 |
| 59 | 0.95 | 0.2960 | 0.8935 | overdamped | 0.0000 | 0.178 |
| 60 | 0.96 | 0.2520 | 0.7603 | overdamped | 0.0000 | 0.209 |
| 61 | 0.97 | 0.2006 | 0.6057 | overdamped | 0.0000 | 0.263 |
| 62 | 0.98 | 0.2041 | 0.6158 | overdamped | 0.0000 | 0.258 |
| 63 | 0.98 | 0.2773 | 0.8357 | overdamped | 0.0000 | 0.190 |
| 64 | 1.01 | 0.2580 | 0.7770 | overdamped | 0.0001 | 0.205 |
| 65 | 1.02 | 0.1605 | 0.4843 | 0.9692 | 0.0001 | 0.329 |
| 66 | 1.03 | 0.1785 | 0.5389 | overdamped | 0.0000 | 0.295 |
| 67 | 1.04 | 0.1617 | 0.4881 | 0.9767 | 0.0000 | 0.326 |
| 68 | 1.05 | 0.2430 | 0.7314 | overdamped | 0.0000 | 0.218 |
| 69 | 1.07 | 0.1725 | 0.5202 | 1.0408 | 0.0000 | 0.306 |
| 70 | 1.08 | 0.1561 | 0.4708 | 0.9421 | 0.0001 | 0.338 |
| 71 | 1.09 | 0.2268 | 0.6832 | overdamped | 0.0000 | 0.233 |
| 72 | 1.10 | 0.2246 | 0.6760 | overdamped | 0.0000 | 0.235 |
| 73 | 1.10 | 0.1742 | 0.5251 | 1.0508 | 0.0001 | 0.303 |
| 74 | 1.11 | 0.1528 | 0.4603 | 0.9209 | 0.0001 | 0.346 |
| 75 | 1.12 | 0.2947 | 0.8860 | overdamped | 0.0000 | 0.180 |
| 76 | 1.13 | 0.1850 | 0.5565 | 1.1134 | 0.0000 | 0.286 |
| 77 | 1.14 | 0.1301 | 0.3920 | 0.7842 | 0.0001 | 0.406 |
| 78 | 1.16 | 0.0916 | 0.2754 | 0.5510 | 0.0003 | 0.577 |
| 79 | 1.16 | 0.1852 | 0.5574 | 1.1151 | 0.0000 | 0.286 |
| 80 | 1.19 | 0.3289 | 0.9866 | overdamped | 0.0000 | 0.161 |
| 81 | 1.20 | 0.2500 | 0.7507 | overdamped | 0.0000 | 0.212 |
| 82 | 1.20 | 0.2660 | 0.7994 | overdamped | 0.0001 | 0.199 |
| 83 | 1.21 | 0.2754 | 0.8265 | overdamped | 0.0000 | 0.193 |
| 84 | 1.23 | 0.3950 | 1.1837 | overdamped | 0.0001 | 0.134 |
| 85 | 1.23 | 0.2433 | 0.7303 | overdamped | 0.0001 | 0.218 |
| 86 | 1.23 | 0.3114 | 0.9358 | overdamped | 0.0001 | 0.170 |
| 87 | 1.25 | 0.1486 | 0.4451 | 0.8900 | 0.0004 | 0.357 |
| 88 | 1.28 | 0.2575 | 0.7734 | overdamped | 0.0000 | 0.206 |
| 89 | 1.29 | 0.2739 | 0.8221 | overdamped | 0.0000 | 0.194 |
| 90 | 1.31 | 0.3450 | 1.0348 | overdamped | 0.0000 | 0.154 |
| 91 | 1.34 | 0.3847 | 1.1535 | overdamped | 0.0000 | 0.138 |
| 92 | 1.35 | 0.3282 | 0.9831 | overdamped | 0.0000 | 0.162 |
| 93 | 1.35 | 0.2813 | 0.8454 | overdamped | 0.0000 | 0.188 |
| 94 | 1.37 | 0.3146 | 0.9436 | overdamped | 0.0000 | 0.169 |
| 95 | 1.40 | 0.2775 | 0.8330 | overdamped | 0.0000 | 0.191 |
| 96 | 1.41 | 0.2777 | 0.8320 | overdamped | 0.0000 | 0.191 |
| 97 | 1.42 | 0.3412 | 1.0218 | overdamped | 0.0000 | 0.156 |
| 98 | 1.44 | 0.2912 | 0.8733 | overdamped | 0.0000 | 0.182 |
| 99 | 1.44 | 0.3034 | 0.9099 | overdamped | 0.0000 | 0.175 |
| 100 | 1.45 | 0.3684 | 1.1048 | overdamped | 0.0000 | 0.144 |
| 101 | 1.46 | 0.2521 | 0.7561 | overdamped | 0.0000 | 0.211 |
| 102 | 1.46 | 0.2853 | 0.8548 | overdamped | 0.0000 | 0.186 |
| 103 | 1.48 | 0.3370 | 1.0099 | overdamped | 0.0000 | 0.158 |
| 104 | 1.48 | 0.3491 | 1.0450 | overdamped | 0.0000 | 0.152 |
| 105 | 1.50 | 0.2837 | 0.8495 | overdamped | 0.0000 | 0.187 |
| 106 | 1.50 | 0.4037 | 1.2080 | overdamped | 0.0000 | 0.132 |
| 107 | 1.51 | 0.3849 | 1.1502 | overdamped | 0.0000 | 0.138 |
| 108 | 1.52 | 0.3885 | 1.1601 | overdamped | 0.0000 | 0.137 |
| 109 | 1.53 | 0.3974 | 1.1885 | overdamped | 0.0000 | 0.134 |
| 110 | 1.54 | 0.2810 | 0.8399 | overdamped | 0.0000 | 0.189 |
| 111 | 1.55 | 0.5404 | overdamped | overdamped | 0.0000 | overdamped |
| 112 | 1.56 | 0.4654 | 1.3867 | overdamped | 0.0000 | 0.115 |
| 113 | 1.58 | 0.2778 | 0.8303 | overdamped | 0.0000 | 0.192 |
| 114 | 1.59 | 0.3177 | 0.9473 | overdamped | 0.0000 | 0.168 |
| 115 | 1.60 | 0.2939 | 0.8749 | overdamped | 0.0003 | 0.182 |
| 116 | 1.61 | 0.3600 | 1.0723 | overdamped | 0.0002 | 0.148 |
| 117 | 1.63 | 0.4226 | 1.2589 | overdamped | 0.0000 | 0.126 |
| 118 | 1.63 | 0.4303 | 1.2804 | overdamped | 0.0001 | 0.124 |
| 119 | 1.64 | 0.2672 | 0.7956 | 1.5901 | 0.0000 | 0.200 |
| 120 | 1.65 | 0.2844 | 0.8460 | overdamped | 0.0002 | 0.188 |
| 121 | 1.66 | 0.3526 | 1.0504 | overdamped | 0.0000 | 0.152 |
| 122 | 1.69 | 0.4473 | 1.3306 | overdamped | 0.0000 | 0.120 |
| 123 | 1.69 | 0.2818 | 0.8381 | 1.6748 | 0.0000 | 0.190 |
| 124 | 1.71 | 0.3071 | 0.9129 | overdamped | 0.0000 | 0.174 |
| 125 | 1.74 | 0.4064 | 1.2077 | overdamped | 0.0000 | 0.132 |
| 126 | 1.77 | 0.2623 | 0.7782 | 1.5547 | 0.0005 | 0.204 |
| 127 | 1.78 | 0.2899 | 0.8607 | 1.7198 | 0.0002 | 0.185 |
| 128 | 1.81 | 0.3970 | 1.1787 | overdamped | 0.0000 | 0.135 |
| 129 | 1.84 | 0.2846 | 0.8446 | 1.6874 | 0.0000 | 0.188 |
| 130 | 1.85 | 0.3006 | 0.8918 | 1.7817 | 0.0000 | 0.178 |
| 131 | 1.88 | 0.2370 | 0.7029 | 1.4042 | 0.0000 | 0.226 |
| 132 | 1.92 | 0.1594 | 0.4723 | 0.9435 | 0.0007 | 0.336 |
| 133 | 1.97 | 0.2516 | 0.7445 | 1.4871 | 0.0000 | 0.214 |
| 134 | 2.03 | 0.2996 | 0.8863 | 1.7702 | 0.0000 | 0.180 |
| 135 | 2.04 | 0.2726 | 0.8061 | 1.6099 | 0.0000 | 0.197 |
| 136 | 2.07 | 0.1919 | 0.5672 | 1.1328 | 0.0000 | 0.281 |
| 137 | 2.13 | 0.2121 | 0.6264 | 1.2510 | 0.0000 | 0.254 |
| 138 | 2.18 | 0.0762 | 0.2257 | 0.4509 | 0.0000 | 0.705 |
| 139 | 2.20 | 0.1250 | 0.3698 | 0.7386 | 0.0000 | 0.430 |
| 140 | 2.22 | 0.2185 | 0.6453 | 1.2886 | 0.0000 | 0.247 |
| 141 | 2.24 | 0.1886 | 0.5567 | 1.1118 | 0.0000 | 0.286 |
| 142 | 2.26 | 0.1057 | 0.3130 | 0.6252 | 0.0000 | 0.509 |
| 143 | 2.26 | 0.3087 | 0.9106 | 1.8184 | 0.0000 | 0.175 |
| 144 | 2.39 | 0.1484 | 0.4374 | 0.8734 | 0.0000 | 0.364 |

Over the whole mesh at 300 K, with the branches numbered by frequency and the means weighted by heat capacity:

| Branch | Mean THz | Heat capacity (kJ/(m³ K)) | Mean speed (km/s) | Mean width (THz) | Particle conductivity (mW/(m K)) |
| --- | --- | --- | --- | --- | --- |
| 1 | 0.28 | 2.1 | 1.585 | overdamped | 2.7 |
| 2 | 0.28 | 2.4 | 1.809 | overdamped | 1.9 |
| 3 | 0.31 | 2.6 | 1.193 | overdamped | 0.7 |
| 4 | 0.34 | 2.7 | 0.919 | overdamped | 0.5 |
| 5 | 0.35 | 2.7 | 0.893 | overdamped | 0.4 |
| 6 | 0.37 | 2.7 | 0.807 | overdamped | 0.3 |
| 7 | 0.39 | 2.7 | 0.661 | overdamped | 0.2 |
| 8 | 0.41 | 2.7 | 0.715 | overdamped | 0.3 |
| 9 | 0.43 | 2.7 | 0.632 | overdamped | 0.3 |
| 10 | 0.44 | 2.7 | 0.470 | overdamped | 0.1 |
| 11 | 0.45 | 2.7 | 0.562 | overdamped | 0.2 |
| 12 | 0.47 | 2.7 | 0.439 | overdamped | 0.1 |
| 13 | 0.48 | 2.7 | 0.508 | overdamped | 0.1 |
| 14 | 0.49 | 2.7 | 0.467 | overdamped | 0.1 |
| 15 | 0.50 | 2.7 | 0.427 | overdamped | 0.1 |
| 16 | 0.52 | 2.7 | 0.482 | overdamped | 0.1 |
| 17 | 0.53 | 2.7 | 0.457 | overdamped | 0.1 |
| 18 | 0.54 | 2.7 | 0.508 | overdamped | 0.1 |
| 19 | 0.55 | 2.7 | 0.528 | overdamped | 0.1 |
| 20 | 0.56 | 2.7 | 0.484 | overdamped | 0.1 |
| 21 | 0.57 | 2.7 | 0.460 | overdamped | 0.1 |
| 22 | 0.58 | 2.7 | 0.506 | 0.5706 | 0.1 |
| 23 | 0.59 | 2.7 | 0.451 | 0.5887 | 0.1 |
| 24 | 0.60 | 2.7 | 0.568 | 0.5693 | 0.2 |
| 25 | 0.61 | 2.7 | 0.444 | 0.6017 | 0.1 |
| 26 | 0.63 | 2.7 | 0.443 | 0.6118 | 0.1 |
| 27 | 0.63 | 2.7 | 0.453 | overdamped | 0.1 |
| 28 | 0.65 | 2.7 | 0.477 | overdamped | 0.1 |
| 29 | 0.66 | 2.7 | 0.404 | overdamped | 0.1 |
| 30 | 0.67 | 2.7 | 0.417 | overdamped | 0.1 |
| 31 | 0.68 | 2.7 | 0.436 | overdamped | 0.1 |
| 32 | 0.69 | 2.7 | 0.390 | overdamped | 0.1 |
| 33 | 0.70 | 2.7 | 0.365 | overdamped | 0.0 |
| 34 | 0.71 | 2.7 | 0.354 | overdamped | 0.0 |
| 35 | 0.72 | 2.7 | 0.354 | overdamped | 0.0 |
| 36 | 0.73 | 2.7 | 0.324 | overdamped | 0.0 |
| 37 | 0.74 | 2.7 | 0.336 | overdamped | 0.0 |
| 38 | 0.75 | 2.7 | 0.342 | overdamped | 0.0 |
| 39 | 0.76 | 2.7 | 0.334 | overdamped | 0.0 |
| 40 | 0.77 | 2.7 | 0.321 | 0.7475 | 0.0 |
| 41 | 0.78 | 2.7 | 0.301 | 0.7693 | 0.0 |
| 42 | 0.79 | 2.7 | 0.303 | 0.7543 | 0.0 |
| 43 | 0.80 | 2.7 | 0.283 | 0.7743 | 0.0 |
| 44 | 0.81 | 2.7 | 0.267 | 0.7843 | 0.0 |
| 45 | 0.82 | 2.7 | 0.272 | 0.7718 | 0.0 |
| 46 | 0.83 | 2.7 | 0.275 | 0.7727 | 0.0 |
| 47 | 0.84 | 2.7 | 0.231 | 0.7977 | 0.0 |
| 48 | 0.86 | 2.7 | 0.267 | 0.8136 | 0.0 |
| 49 | 0.87 | 2.7 | 0.239 | 0.7701 | 0.0 |
| 50 | 0.88 | 2.7 | 0.217 | 0.7800 | 0.0 |
| 51 | 0.89 | 2.7 | 0.233 | 0.7784 | 0.0 |
| 52 | 0.90 | 2.7 | 0.210 | 0.7081 | 0.0 |
| 53 | 0.91 | 2.7 | 0.267 | 0.8159 | 0.0 |
| 54 | 0.92 | 2.7 | 0.255 | 0.8476 | 0.0 |
| 55 | 0.93 | 2.7 | 0.333 | 0.8243 | 0.0 |
| 56 | 0.94 | 2.7 | 0.273 | 0.8157 | 0.0 |
| 57 | 0.95 | 2.7 | 0.317 | 0.8522 | 0.0 |
| 58 | 0.96 | 2.7 | 0.296 | 0.8626 | 0.0 |
| 59 | 0.97 | 2.7 | 0.282 | 0.8380 | 0.0 |
| 60 | 0.98 | 2.7 | 0.311 | 0.8701 | 0.0 |
| 61 | 1.00 | 2.7 | 0.327 | 0.8335 | 0.0 |
| 62 | 1.01 | 2.7 | 0.336 | 0.8598 | 0.0 |
| 63 | 1.02 | 2.7 | 0.372 | 0.8736 | 0.0 |
| 64 | 1.03 | 2.7 | 0.356 | 0.8755 | 0.0 |
| 65 | 1.04 | 2.7 | 0.446 | 0.8103 | 0.1 |
| 66 | 1.05 | 2.7 | 0.316 | 0.8419 | 0.0 |
| 67 | 1.06 | 2.7 | 0.387 | 0.7894 | 0.1 |
| 68 | 1.07 | 2.7 | 0.389 | 0.8244 | 0.1 |
| 69 | 1.08 | 2.7 | 0.336 | 0.8237 | 0.0 |
| 70 | 1.09 | 2.7 | 0.350 | 0.8300 | 0.0 |
| 71 | 1.10 | 2.7 | 0.356 | 0.8371 | 0.0 |
| 72 | 1.12 | 2.7 | 0.372 | 0.7789 | 0.0 |
| 73 | 1.13 | 2.7 | 0.391 | 0.8131 | 0.0 |
| 74 | 1.14 | 2.7 | 0.337 | 0.8117 | 0.0 |
| 75 | 1.15 | 2.7 | 0.364 | 0.7698 | 0.0 |
| 76 | 1.16 | 2.7 | 0.336 | 0.7995 | 0.0 |
| 77 | 1.17 | 2.7 | 0.361 | 0.8294 | 0.0 |
| 78 | 1.18 | 2.7 | 0.384 | 0.8326 | 0.1 |
| 79 | 1.19 | 2.7 | 0.345 | 0.8588 | 0.0 |
| 80 | 1.20 | 2.7 | 0.374 | 0.9173 | 0.0 |
| 81 | 1.21 | 2.7 | 0.347 | 0.8907 | 0.0 |
| 82 | 1.22 | 2.7 | 0.329 | 0.8549 | 0.0 |
| 83 | 1.23 | 2.7 | 0.363 | 0.9063 | 0.0 |
| 84 | 1.24 | 2.7 | 0.366 | 0.8900 | 0.0 |
| 85 | 1.25 | 2.7 | 0.387 | 0.9097 | 0.0 |
| 86 | 1.26 | 2.7 | 0.341 | 0.8668 | 0.0 |
| 87 | 1.27 | 2.7 | 0.393 | 0.9178 | 0.0 |
| 88 | 1.29 | 2.7 | 0.380 | 0.9402 | 0.0 |
| 89 | 1.30 | 2.7 | 0.466 | 0.9170 | 0.1 |
| 90 | 1.31 | 2.7 | 0.527 | 0.9009 | 0.1 |
| 91 | 1.32 | 2.7 | 0.538 | 0.9126 | 0.1 |
| 92 | 1.33 | 2.7 | 0.514 | 0.9255 | 0.1 |
| 93 | 1.34 | 2.7 | 0.443 | 0.9817 | 0.1 |
| 94 | 1.36 | 2.7 | 0.485 | 0.9611 | 0.1 |
| 95 | 1.37 | 2.7 | 0.333 | 0.9595 | 0.0 |
| 96 | 1.38 | 2.7 | 0.354 | 0.9609 | 0.0 |
| 97 | 1.39 | 2.7 | 0.401 | 0.9611 | 0.0 |
| 98 | 1.41 | 2.7 | 0.394 | 0.9308 | 0.0 |
| 99 | 1.42 | 2.7 | 0.385 | 1.0097 | 0.0 |
| 100 | 1.43 | 2.7 | 0.315 | 1.0611 | 0.0 |
| 101 | 1.45 | 2.7 | 0.375 | 1.0329 | 0.0 |
| 102 | 1.46 | 2.7 | 0.360 | 1.0175 | 0.0 |
| 103 | 1.47 | 2.7 | 0.406 | 1.0238 | 0.0 |
| 104 | 1.49 | 2.7 | 0.377 | 1.0193 | 0.0 |
| 105 | 1.50 | 2.7 | 0.267 | 1.1856 | 0.0 |
| 106 | 1.52 | 2.7 | 0.287 | 1.1520 | 0.0 |
| 107 | 1.53 | 2.7 | 0.223 | 1.1355 | 0.0 |
| 108 | 1.55 | 2.7 | 0.231 | 1.2046 | 0.0 |
| 109 | 1.57 | 2.7 | 0.301 | 1.1086 | 0.0 |
| 110 | 1.58 | 2.7 | 0.239 | 1.1048 | 0.0 |
| 111 | 1.59 | 2.7 | 0.243 | 1.1250 | 0.0 |
| 112 | 1.60 | 2.7 | 0.276 | 1.0907 | 0.0 |
| 113 | 1.61 | 2.7 | 0.339 | 0.9979 | 0.0 |
| 114 | 1.63 | 2.7 | 0.382 | 1.0742 | 0.1 |
| 115 | 1.65 | 2.7 | 0.254 | 1.0168 | 0.0 |
| 116 | 1.67 | 2.7 | 0.344 | 0.9792 | 0.0 |
| 117 | 1.68 | 2.7 | 0.346 | 0.9325 | 0.0 |
| 118 | 1.70 | 2.7 | 0.553 | 0.9778 | 0.1 |
| 119 | 1.72 | 2.7 | 0.405 | 0.8913 | 0.0 |
| 120 | 1.74 | 2.7 | 0.569 | 0.8749 | 0.1 |
| 121 | 1.76 | 2.7 | 0.681 | 0.8662 | 0.1 |
| 122 | 1.77 | 2.7 | 0.588 | 0.8362 | 0.1 |
| 123 | 1.79 | 2.7 | 0.665 | 0.8668 | 0.1 |
| 124 | 1.80 | 2.7 | 0.598 | 0.7973 | 0.1 |
| 125 | 1.82 | 2.7 | 0.545 | 0.8352 | 0.1 |
| 126 | 1.83 | 2.7 | 0.701 | 0.8719 | 0.1 |
| 127 | 1.85 | 2.7 | 0.785 | 0.9003 | 0.2 |
| 128 | 1.87 | 2.7 | 0.770 | 0.9014 | 0.1 |
| 129 | 1.88 | 2.7 | 0.651 | 0.8575 | 0.1 |
| 130 | 1.90 | 2.7 | 0.722 | 0.7658 | 0.1 |
| 131 | 1.91 | 2.7 | 0.454 | 0.6477 | 0.1 |
| 132 | 1.94 | 2.7 | 0.670 | 0.7067 | 0.2 |
| 133 | 1.98 | 2.7 | 0.331 | 0.7039 | 0.1 |
| 134 | 2.02 | 2.7 | 0.136 | 0.6438 | 0.0 |
| 135 | 2.03 | 2.7 | 0.277 | 0.5725 | 0.1 |
| 136 | 2.06 | 2.7 | 0.121 | 0.5895 | 0.0 |
| 137 | 2.09 | 2.7 | 0.475 | 0.5554 | 0.1 |
| 138 | 2.11 | 2.7 | 0.539 | 0.5526 | 0.1 |
| 139 | 2.12 | 2.7 | 0.492 | 0.5460 | 0.1 |
| 140 | 2.14 | 2.7 | 0.500 | 0.5884 | 0.1 |
| 141 | 2.17 | 2.7 | 0.598 | 0.5361 | 0.1 |
| 142 | 2.19 | 2.7 | 0.293 | 0.5285 | 0.0 |
| 143 | 2.22 | 2.7 | 0.242 | 0.6800 | 0.0 |
| 144 | 2.29 | 2.7 | 0.704 | 0.4320 | 0.2 |

The heat capacity comes to 0.385 MJ/(m³ K), and the last column to 0.0154 W/(m K). The mean mode moves at 0.43 km/s. Weighted by the particle conductivity, the median speed is 1.59 km/s, the median lifetime 0.32 ps and the median mean free path 0.46 nm.

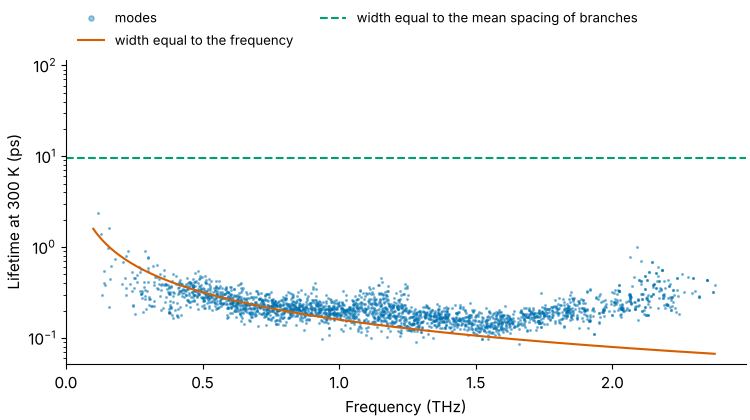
The lifetimes at 300 K of 2,500 modes of S9, picked at random from the mesh's distinct wave vectors. Modes below the dashed line overlap their neighbours, as do some above it where branches crowd. Below the solid line a mode would hardly oscillate, and 523 of those drawn lie there.

#### The conductivity

Conductivities are in W/(m K). x, y and z are the Cartesian axes in which the conventional cell's unit vectors are a = (1.000, −0.004, 0.001), b = (0.015, 1.000, −0.009), c = (0.022, 0.174, 0.985).

| T (K) | xx | yy | zz | yz | xz | xy | Mean as particles | Mean between branches | Mean in total | Width ÷ frequency, capped at 100%, mean by heat capacity |
| --- | --- | --- | --- | --- | --- | --- | --- | --- | --- | --- |
| 50 | 0.278 | 0.381 | 0.147 | −0.023 | −0.019 | −0.196 | 0.088 | 0.180 | 0.269 | 13.5% |
| 100 | 0.187 | 0.248 | 0.126 | −0.019 | −0.020 | −0.114 | 0.046 | 0.141 | 0.187 | 26.7% |
| 150 | 0.142 | 0.186 | 0.104 | −0.015 | −0.017 | −0.081 | 0.031 | 0.113 | 0.144 | 39.7% |
| 200 | 0.115 | 0.149 | 0.088 | −0.012 | −0.015 | −0.063 | 0.023 | 0.095 | 0.118 | 52.2% |
| 300 | 0.084 | 0.108 | 0.068 | −0.008 | −0.012 | −0.044 | 0.015 | 0.071 | 0.087 | 73.6% |
| 400 | 0.067 | 0.085 | 0.055 | −0.006 | −0.010 | −0.034 | 0.012 | 0.057 | 0.069 | 86.2% |
| 500 | 0.055 | 0.070 | 0.046 | −0.005 | −0.008 | −0.027 | 0.009 | 0.048 | 0.057 | 91.8% |
| 600 | 0.047 | 0.060 | 0.039 | −0.004 | −0.007 | −0.023 | 0.008 | 0.041 | 0.049 | 94.7% |
| 750 | 0.039 | 0.049 | 0.033 | −0.004 | −0.006 | −0.018 | 0.006 | 0.034 | 0.040 | 96.9% |
| 900 | 0.033 | 0.041 | 0.028 | −0.003 | −0.005 | −0.015 | 0.005 | 0.029 | 0.034 | 98.1% |

At 300 K the principal values are 0.0425, 0.0759 and 0.142, and the terms between branches give 82% of the mean. From 300 to 600 K the mean goes as T to the power −0.83, where particles with a classical heat capacity would give −1. The value at 50 K hangs on few modes, and is the least sure.

With the heat capacity C, the mean conductivity gives the diffusivity κ/C, which sets how fast a change of temperature spreads, and the effusivity √(κC), which sets how much heat a surface takes up.

| T (K) | κ (W/(m K)) | C (MJ/(m³ K)) | Diffusivity (mm²/s) | Effusivity (W √s/(m² K)) |
| --- | --- | --- | --- | --- |
| 100 | 0.187 | 0.375 | 0.498 | 260 |
| 300 | 0.0867 | 0.385 | 0.225 | 180 |
| 600 | 0.0487 | 0.386 | 0.126 | 140 |

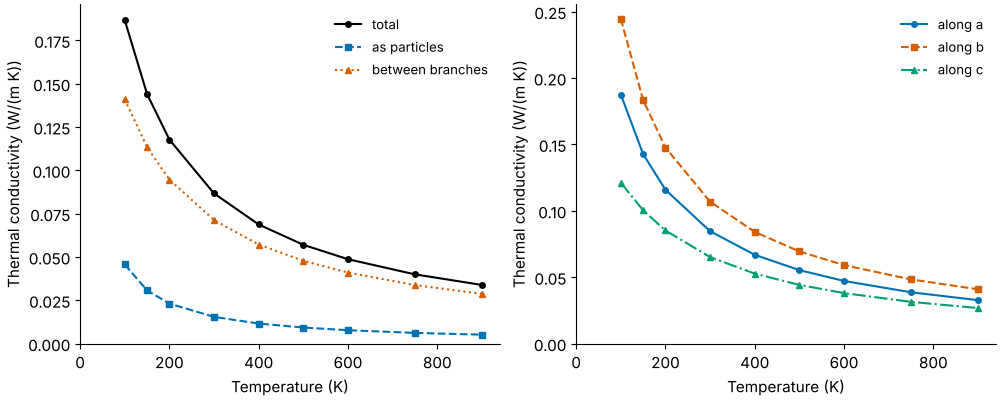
The lattice's thermal conductivity of S9, from the first run (on a mesh, with Lorentzian lines), as the mean over directions with its two parts (left), and in total along the conventional cell's axes (right).

#### Which phonons carry it

| Frequency (THz) | Particle conductivity at 300 K (mW/(m K)) |
| --- | --- |
| 0.00 to 0.12 | 0.1 |
| 0.12 to 0.24 | 2.9 |
| 0.24 to 0.36 | 2.8 |
| 0.36 to 0.48 | 1.2 |
| 0.48 to 0.60 | 1.7 |
| 0.60 to 0.72 | 1.0 |
| 0.72 to 0.84 | 0.3 |
| 0.84 to 0.96 | 0.4 |
| 0.96 to 1.08 | 0.5 |
| 1.08 to 1.20 | 0.4 |
| 1.20 to 1.32 | 0.5 |
| 1.32 to 1.44 | 0.4 |
| 1.44 to 1.55 | 0.3 |
| 1.55 to 1.67 | 0.3 |
| 1.67 to 1.79 | 0.6 |
| 1.79 to 1.91 | 0.8 |
| 1.91 to 2.03 | 0.5 |
| 2.03 to 2.15 | 0.5 |
| 2.15 to 2.27 | 0.3 |
| 2.27 to 2.39 | 0.1 |

| Mean free path up to (nm) | Share of the particle conductivity |
| --- | --- |
| 0.030 | 0.4% |
| 0.060 | 2.7% |
| 0.12 | 9.5% |
| 0.24 | 26.8% |
| 0.48 | 51.9% |
| 0.96 | 64.9% |
| 1.9 | 82.7% |
| 3.9 | 94.1% |

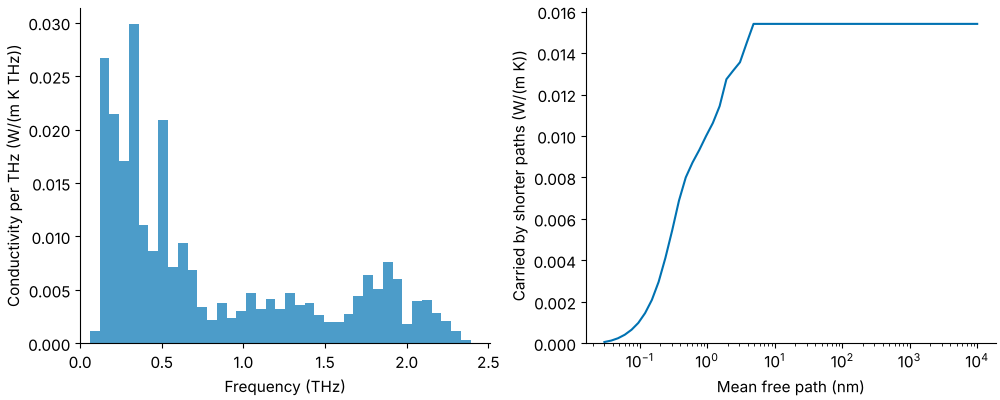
Which phonons of S9 carry the particle part of the conductivity at 300 K, by frequency (left) and accumulated over mean free path (right). Half of it comes from under 0.5 THz, and half from paths shorter than 0.46 nm.

Walls a distance L apart add a rate of about v/L to each mode. This is the mean conductivity with them, taking the terms between branches as unchanged, beside that of an isotopically pure crystal.

| T (K) | Large crystal | L = 10 nm | L = 30 nm | L = 100 nm | L = 1,000 nm | No isotopes |
| --- | --- | --- | --- | --- | --- | --- |
| 100 | 0.187 | 0.178 | 0.183 | 0.185 | 0.186 | 0.187 |
| 300 | 0.0867 | 0.0853 | 0.0862 | 0.0865 | 0.0866 | 0.0867 |
| 600 | 0.0487 | 0.0483 | 0.0486 | 0.0487 | 0.0487 | 0.0487 |

#### Convergence

At 300 K, as means over directions in W/(m K):

| Run | Wave vectors | Range of the constants (Å) | As particles | Between branches | Total |
| --- | --- | --- | --- | --- | --- |
| Main | 117 | 7.00 | 0.015 | 0.071 | 0.087 |
| Coarser mesh | 36 | 7.00 | 0.016 | 0.072 | 0.088 |
| Coarser mesh and shorter range | 36 | 5.74 | 0.137 | 0.183 | 0.320 |

The potential was tested against r²SCAN+rVV10 in a cell of 48 atoms of S9, at rest and with every atom moved at random by about 0.06 Å along each axis, one way and then the opposite way. The part of the forces that changes sign is harmonic, and the part that keeps its sign is anharmonic.

| Part | DFT's rms force (eV/Å) | The potential's over DFT's, by least squares | Rms miss |
| --- | --- | --- | --- |
| Harmonic | 0.0817 | 0.69 | 51% |
| Anharmonic | 0.0145 | 0.92 | 156% |

The runs' differences give an error bar on the mean at 300 K. Where the finer mesh gives more, what a mesh misses is taken to go as its spacing. The particle part goes as the harmonic constants to the power 3.5, over the square of the cubic ones, and the coherence roughly as the root of the harmonic ones. Scaling each set to match DFT's forces gives the last two rows.

| Source | Arithmetic | Change (W/(m K)) |
| --- | --- | --- |
| Mesh | 0.088 − 0.087 | 0.001 |
| Range of the constants | 0.320 − 0.088 | 0.232 |
| The potential against DFT, in the particle part | 0.015 × (0.92²/0.69^3.5 − 1) | 0.032 |
| The potential against DFT, in the coherence | 0.071 × (1/√0.69 − 1) | 0.014 |

The root of the sum of their squares is 0.235 W/(m K).

A finite mesh misses the longest sound waves, and relaxation times treat collisions that keep the crystal momentum as if they resisted the flow. Both tend to make the value too low, and leaving out four-phonon scattering and defects makes it too high.

### The polymorph's values

At 300 K the mean is 0.09 ± 0.23 W/(m K). That bar is the mean's alone, and covers the mesh and the range of the third-order constants, and the potential's difference from DFT. It doesn't cover the harmonic supercell's size, four-phonon scattering, the shift of frequencies with temperature or defects, which may matter more.

At 300 K S9 conducts 0.0846, 0.107 and 0.0651 W/(m K) along its conventional axes a, b and c. Half of its particle part comes from mean free paths under 0.46 nm, and grains of 30 nm would bring the mean down to 0.0862 W/(m K).

In S9 a shorter range for the third-order constants changes the value by 263%, so it isn't converged in that range. In S9 the modes' widths at 300 K average 74% of their frequencies, counting none as over 100%, and modes wider than their frequency hold 22.2% of the heat capacity. The theory takes the widths to be small, so the value is far rougher than its bar. This is the lattice's part alone. If it is a metal, as in the DFT that relaxed it, the electrons carry heat too and scatter the phonons, and both are left out. For these phonons DFT's structure of S9 was relaxed afresh in PET-MAD, which changed it by 11.3% in volume and up to 0.70 Å in an atom's place. The phonons are those of the result, which can differ from the search's structure too. With the force constants interpolated between the supercell's own wave vectors, S9 has imaginary modes down to 0.20i THz, which are left out of any sum that meets them. At q = (−1/3, −1/15, 4/15) in the conventional cell's reciprocal axes, interpolation gives 0.20i THz, and a supercell that holds that wave vector gives 0.40 THz. So that mode is an artefact of the interpolation. In S9 55% of the rms force at 100 K isn't harmonic, so its values at that temperature and above are rough. The values are for a perfect crystal, and assume that the phase survives at each temperature.

Across the most widely spaced lattice planes of S9, which are 47.8 Å apart, the static elastic constants give the slowest sound 0.50 km/s. At that speed it reaches the zone's edge at only 0.05 THz (the speed over twice the spacing), so the cut at 0.1 THz probably leaves out that whole branch along that direction. The conductivity that way may then be too low by more than its bar. Such soft modes can also change with the size of the displacements behind the force constants, which no bar covers.

The terms between branches here have Lorentzian lines, which overstate the pairs of modes that lie far apart in frequency. A rough test took the modes as damped oscillators instead, with 16 wave vectors, a small supercell and the widths found before. At 300 K it lowers the mean conductivity of S9 by 6%, or 9% in the worst direction. So the values with Lorentzians are probably too high by about that much, which their bars don't cover.

## Powder patterns and thermal motion of polymorph S9

DFT here is VASP in r²SCAN+rVV10.

The potential here is PET-MAD (pet-mad-s v1.6.0), an open one that learned r²SCAN and covers these elements. It has no spin–orbit coupling, and no bar covers that. Fr is given a mass of 223.02, and the heat and damage of radioactive decay are left out.

A powder pattern is how a laboratory would recognise the phase. The lines' places follow from the cell by Bragg's law, λ = 2d sin θ, and their strengths from the structure factor F = Σ f·exp(−2π² g·U·g)·exp(2πi g·r), summed over the atoms. Here g is the reciprocal vector of length 1/d, r an atom's place, U its tensor of mean square displacements, and f its scattering strength. For X-rays f starts at the atomic number and falls with sin θ/λ, and for neutrons it's a fixed length, which doesn't grow with the atomic number. Both come from standard tables for neutral, natural atoms. The wavelength is set to λ = 1.5406 Å (copper Kα₁) throughout.

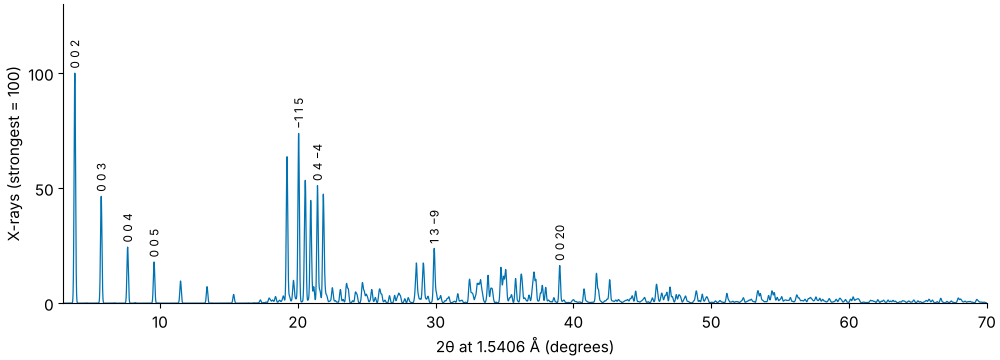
The calculated powder pattern of S9, for X-rays. Lines are given a full width of 0.12°, and some strong peaks are labelled, in the conventional cell of S9, by the reflection that adds the most at their top.

### Polymorph S9

DFT's static cell, in P1, has a = 5.160, b = 19.356 and c = 46.925 Å, with α = 79.6°, β = 88.7° and γ = 88.9°. No thermal expansion could be calculated for it, so that cell is used, and a warm sample's lines would shift.

#### Thermal motion

An atom of mass m has U = Σ E·e·e*/(m·ω²), averaged over the mesh's wave vectors and summed over the branches, where E is a mode's energy with its zero-point part and e the atom's part of its eigenvector. These come from PET-MAD's harmonic phonons, on a mesh of 22×6×2. A finite mesh misses a little of the longest waves' motion. At 300 K the distinct sites have the following, in Å², with B = 8π²U for the mean.

| Element and Wyckoff letter | x | y | z | Least U | Middle | Greatest | Mean U | B |
| --- | --- | --- | --- | --- | --- | --- | --- | --- |
| Hg a | 0.3291 | 0.8038 | 0.2493 | 0.0347 | 0.0444 | 0.0636 | 0.0476 | 3.75 |
| Hg a | 0.8192 | 0.5523 | 0.2544 | 0.0352 | 0.0470 | 0.0819 | 0.0547 | 4.32 |
| Hg a | 0.8284 | 0.7199 | 0.2522 | 0.0347 | 0.0446 | 0.0721 | 0.0505 | 3.98 |
| Hg a | 0.3269 | 0.4680 | 0.2543 | 0.0333 | 0.0494 | 0.0747 | 0.0525 | 4.14 |
| Hg a | 0.3208 | 0.2971 | 0.2528 | 0.0405 | 0.0533 | 0.0922 | 0.0620 | 4.90 |
| Hg a | 0.8437 | 0.0478 | 0.2485 | 0.0354 | 0.0503 | 0.0933 | 0.0597 | 4.71 |
| Hg a | 0.8354 | 0.2152 | 0.2502 | 0.0390 | 0.0539 | 0.1108 | 0.0679 | 5.36 |
| Hg a | 0.3403 | 0.9657 | 0.2491 | 0.0350 | 0.0471 | 0.0763 | 0.0528 | 4.17 |
| Fr a | 0.0043 | 0.9767 | 0.9946 | 0.0420 | 0.0567 | 0.0603 | 0.0530 | 4.18 |
| Fr a | 0.7390 | 0.7274 | 0.9978 | 0.0481 | 0.0526 | 0.0576 | 0.0528 | 4.17 |
| Fr a | 0.8767 | 0.3950 | 0.8963 | 0.0369 | 0.0486 | 0.0605 | 0.0487 | 3.84 |
| Fr a | 0.6643 | 0.1440 | 0.8963 | 0.0420 | 0.0507 | 0.0607 | 0.0511 | 4.04 |
| Fr a | 0.3375 | 0.2932 | 0.7993 | 0.0403 | 0.0499 | 0.0572 | 0.0492 | 3.88 |
| Fr a | 0.5648 | 0.5382 | 0.8002 | 0.0369 | 0.0494 | 0.0613 | 0.0492 | 3.89 |
| Fr a | 0.7162 | 0.2039 | 0.6995 | 0.0437 | 0.0530 | 0.0590 | 0.0519 | 4.10 |
| Fr a | 0.9543 | 0.4585 | 0.6989 | 0.0396 | 0.0548 | 0.0734 | 0.0559 | 4.41 |
| Fr a | 0.2900 | 0.7784 | 0.5029 | 0.0363 | 0.0538 | 0.0757 | 0.0553 | 4.36 |
| Fr a | 0.6453 | 0.6166 | 0.6020 | 0.0375 | 0.0516 | 0.0633 | 0.0508 | 4.01 |
| Fr a | 0.0417 | 0.5292 | 0.5042 | 0.0403 | 0.0603 | 0.0843 | 0.0616 | 4.86 |
| Fr a | 0.3758 | 0.3684 | 0.6016 | 0.0424 | 0.0571 | 0.1142 | 0.0712 | 5.62 |
| Fr a | 0.3479 | 0.2715 | 0.5047 | 0.0570 | 0.0757 | 0.1994 | 0.1107 | 8.74 |
| Fr a | 0.5339 | 0.4399 | 0.4044 | 0.0439 | 0.0492 | 0.1024 | 0.0652 | 5.15 |
| Fr a | 0.8082 | 0.3575 | 0.3048 | 0.0328 | 0.0516 | 0.0706 | 0.0517 | 4.08 |
| Fr a | 0.2987 | 0.6197 | 0.3049 | 0.0320 | 0.0466 | 0.0564 | 0.0450 | 3.55 |
| Fr a | 0.3299 | 0.6569 | 0.2005 | 0.0348 | 0.0418 | 0.0558 | 0.0441 | 3.49 |
| Fr a | 0.8396 | 0.9076 | 0.1954 | 0.0322 | 0.0415 | 0.0467 | 0.0401 | 3.17 |
| Fr a | 0.1088 | 0.5569 | 0.1000 | 0.0381 | 0.0523 | 0.0624 | 0.0509 | 4.02 |
| Fr a | 0.3749 | 0.8108 | 0.0888 | 0.0337 | 0.0503 | 0.0557 | 0.0466 | 3.68 |
| Fr a | 0.5318 | 0.4765 | 0.0010 | 0.0358 | 0.0484 | 0.0545 | 0.0462 | 3.65 |
| Fr a | 0.2629 | 0.2286 | 0.9988 | 0.0393 | 0.0513 | 0.0570 | 0.0492 | 3.88 |
| Fr a | 0.3905 | 0.8906 | 0.8985 | 0.0459 | 0.0578 | 0.0647 | 0.0561 | 4.43 |
| Fr a | 0.1150 | 0.6398 | 0.9006 | 0.0384 | 0.0500 | 0.0618 | 0.0501 | 3.95 |
| Fr a | 0.7793 | 0.7876 | 0.8024 | 0.0405 | 0.0508 | 0.0616 | 0.0510 | 4.02 |
| Fr a | 0.0605 | 0.0399 | 0.8013 | 0.0435 | 0.0503 | 0.0577 | 0.0505 | 3.99 |
| Fr a | 0.2116 | 0.7037 | 0.7002 | 0.0374 | 0.0501 | 0.0616 | 0.0497 | 3.92 |
| Fr a | 0.4638 | 0.9523 | 0.7025 | 0.0401 | 0.0542 | 0.0587 | 0.0510 | 4.03 |
| Fr a | 0.0974 | 0.1126 | 0.6035 | 0.0521 | 0.0566 | 0.0735 | 0.0607 | 4.79 |
| Fr a | 0.8683 | 0.8644 | 0.6026 | 0.0331 | 0.0489 | 0.0616 | 0.0479 | 3.78 |
| Fr a | 0.5403 | 0.0229 | 0.5028 | 0.0397 | 0.0478 | 0.0794 | 0.0556 | 4.39 |
| Fr a | 0.7182 | 0.6891 | 0.4052 | 0.0320 | 0.0453 | 0.0552 | 0.0442 | 3.49 |
| Fr a | 0.9361 | 0.9450 | 0.4049 | 0.0296 | 0.0431 | 0.0516 | 0.0415 | 3.27 |
| Fr a | 0.1387 | 0.1907 | 0.4026 | 0.0435 | 0.0470 | 0.0860 | 0.0589 | 4.65 |
| Fr a | 0.8375 | 0.8639 | 0.3014 | 0.0321 | 0.0359 | 0.0472 | 0.0384 | 3.03 |
| Fr a | 0.3487 | 0.1021 | 0.3009 | 0.0314 | 0.0422 | 0.0714 | 0.0483 | 3.82 |
| Fr a | 0.3468 | 0.1549 | 0.1962 | 0.0327 | 0.0442 | 0.0583 | 0.0451 | 3.56 |
| Fr a | 0.8260 | 0.4052 | 0.2020 | 0.0319 | 0.0476 | 0.0664 | 0.0486 | 3.84 |
| Fr a | 0.6258 | 0.0596 | 0.0955 | 0.0408 | 0.0483 | 0.0860 | 0.0584 | 4.61 |
| Fr a | 0.8715 | 0.3100 | 0.1018 | 0.0301 | 0.0469 | 0.0548 | 0.0440 | 3.47 |

| T (K) | Mean U of Hg | Mean U of Fr |
| --- | --- | --- |
| 0 | 0.0029 | 0.0025 |
| 100 | 0.0188 | 0.0177 |
| 200 | 0.0374 | 0.0351 |
| 300 | 0.0559 | 0.0525 |
| 400 | 0.0746 | 0.0700 |
| 600 | 0.1118 | 0.1049 |
| 900 | 0.1677 | 0.1574 |

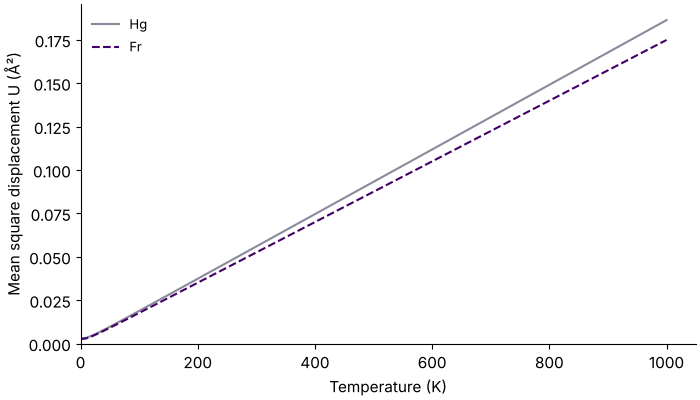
The harmonic mean square displacement along one direction in S9, averaged over directions and over each element's atoms. What remains at 0 K is zero-point motion.

#### The strongest X-ray line, worked through

For 0 0 2, d = 23.0700 Å, so 2θ = 3.83° and sin θ/λ = 0.0217 per Å. Each element's sum is over its atoms in the calculated cell of 48, and holds their phases and thermal factors.

| Element | f (electrons) | Sum, real part | Imaginary part |
| --- | --- | --- | --- |
| Hg | 79.75 | −7.981 | −0.134 |
| Fr | 86.63 | 0.290 | −0.007 |

Adding f times each sum gives |F| = 611.5 electrons. The line's strength is |F|² times the number of equivalent reflections, 2, times the Lorentz and polarisation factor (1 + cos²2θ)/(sin²θ·cos θ) = 1790.9.

#### Lines

From 2θ = 3.1° to 70°, 197 distinct reflections reach 1% of the strongest for X-rays. These are the 150 strongest. Reflections that overlap are listed apart.

| h k l | d (Å) | 2θ (°) | Equivalents | X-ray F (electrons) | X-ray strength (strongest = 100) |
| --- | --- | --- | --- | --- | --- |
| 0 0 2 | 23.0700 | 3.83 | 2 | 611.5 | 100.0 |
| 0 0 3 | 15.3800 | 5.74 | 2 | 625.6 | 46.4 |
| 0 0 4 | 11.5350 | 7.66 | 2 | 605.5 | 24.4 |
| 0 0 5 | 9.2280 | 9.58 | 2 | 649.5 | 17.9 |
| 0 0 6 | 7.6900 | 11.50 | 2 | 572.9 | 9.6 |
| 0 0 7 | 6.5914 | 13.42 | 2 | 576.8 | 7.1 |
| 0 0 8 | 5.7675 | 15.35 | 2 | 481.9 | 3.8 |
| −1 1 1 | 4.9464 | 17.92 | 2 | 377.6 | 1.7 |
| 1 −1 2 | 4.8201 | 18.39 | 2 | 447.0 | 2.2 |
| 1 −1 3 | 4.6806 | 18.94 | 2 | 403.0 | 1.7 |
| 0 0 10 | 4.6140 | 19.22 | 2 | 2464.1 | 62.4 |
| 1 −1 4 | 4.5090 | 19.67 | 2 | 637.4 | 4.0 |
| 0 4 −2 | 4.5018 | 19.70 | 2 | 510.6 | 2.5 |
| 1 2 −1 | 4.4974 | 19.72 | 2 | 395.2 | 1.5 |
| −1 1 5 | 4.4225 | 20.06 | 2 | 2238.2 | 47.1 |
| 0 4 6 | 4.4198 | 20.07 | 2 | 1688.3 | 26.8 |
| 0 4 −3 | 4.3299 | 20.50 | 2 | 1314.6 | 15.6 |
| 1 −1 5 | 4.3166 | 20.56 | 2 | 2232.3 | 44.6 |
| 0 4 7 | 4.2390 | 20.94 | 2 | 2193.0 | 41.4 |
| −1 1 6 | 4.2242 | 21.01 | 2 | 911.8 | 7.1 |
| 0 0 11 | 4.1946 | 21.16 | 2 | 914.5 | 7.0 |
| 0 4 −4 | 4.1425 | 21.43 | 2 | 2492.4 | 51.0 |
| 1 −1 6 | 4.1138 | 21.58 | 2 | 603.7 | 2.9 |
| 1 3 1 | 4.0639 | 21.85 | 2 | 1913.3 | 28.8 |
| 1 3 2 | 4.0634 | 21.86 | 2 | 1454.9 | 16.7 |
| 0 4 8 | 4.0473 | 21.94 | 2 | 984.4 | 7.6 |
| −1 1 7 | 4.0195 | 22.10 | 2 | 508.7 | 2.0 |
| 0 4 −5 | 3.9482 | 22.50 | 2 | 762.5 | 4.3 |
| 0 4 9 | 3.8523 | 23.07 | 2 | 614.5 | 2.7 |
| 0 0 12 | 3.8450 | 23.11 | 2 | 639.1 | 2.9 |
| −1 1 8 | 3.8156 | 23.29 | 2 | 468.3 | 1.5 |
| 1 −2 6 | 3.7754 | 23.55 | 2 | 756.1 | 3.9 |
| 1 2 8 | 3.7744 | 23.55 | 2 | 608.5 | 2.5 |
| 1 2 −6 | 3.7585 | 23.65 | 2 | 689.0 | 3.2 |
| 0 4 −6 | 3.7539 | 23.68 | 2 | 652.4 | 2.8 |
| −1 2 8 | 3.6763 | 24.19 | 2 | 810.0 | 4.2 |
| 0 4 10 | 3.6597 | 24.30 | 2 | 533.4 | 1.8 |
| 1 −2 7 | 3.6054 | 24.67 | 2 | 865.0 | 4.6 |
| 1 2 9 | 3.5991 | 24.72 | 2 | 886.8 | 4.8 |
| 1 2 −7 | 3.5834 | 24.83 | 2 | 871.8 | 4.6 |
| 0 4 −7 | 3.5642 | 24.96 | 2 | 678.7 | 2.7 |
| 0 0 13 | 3.5492 | 25.07 | 2 | 542.5 | 1.7 |
| −1 2 9 | 3.5070 | 25.38 | 2 | 953.3 | 5.2 |
| 0 4 11 | 3.4736 | 25.62 | 2 | 548.6 | 1.7 |
| 1 −2 8 | 3.4372 | 25.90 | 2 | 797.6 | 3.5 |
| 1 2 10 | 3.4271 | 25.98 | 2 | 881.1 | 4.3 |
| 1 2 −8 | 3.4118 | 26.10 | 2 | 809.0 | 3.6 |
| −1 2 10 | 3.3414 | 26.66 | 2 | 786.3 | 3.2 |
| 0 4 12 | 3.2963 | 27.03 | 2 | 575.6 | 1.7 |
| 0 0 14 | 3.2957 | 27.03 | 2 | 573.8 | 1.7 |
| 1 −2 9 | 3.2740 | 27.22 | 2 | 659.5 | 2.2 |
| 1 2 11 | 3.2612 | 27.32 | 2 | 817.1 | 3.3 |
| 1 2 −9 | 3.2466 | 27.45 | 2 | 731.2 | 2.6 |
| 0 4 −9 | 3.2101 | 27.77 | 2 | 632.1 | 1.9 |
| −1 2 11 | 3.1820 | 28.02 | 2 | 704.7 | 2.3 |
| 0 4 13 | 3.1291 | 28.50 | 2 | 664.9 | 2.0 |
| 1 3 −8 | 3.1206 | 28.58 | 2 | 1060.1 | 5.0 |
| 1 −2 10 | 3.1176 | 28.61 | 2 | 747.9 | 2.5 |
| 1 3 11 | 3.1162 | 28.62 | 2 | 1513.9 | 10.2 |
| 1 2 12 | 3.1032 | 28.75 | 2 | 805.8 | 2.9 |
| 1 2 −10 | 3.0893 | 28.88 | 2 | 590.8 | 1.5 |
| −1 5 2 | 3.0679 | 29.08 | 2 | 1623.7 | 11.4 |
| −1 5 1 | 3.0608 | 29.15 | 2 | 1474.3 | 9.3 |
| −1 2 12 | 3.0302 | 29.45 | 2 | 780.9 | 2.6 |
| 1 3 −9 | 2.9872 | 29.89 | 2 | 1944.4 | 15.4 |
| 1 3 12 | 2.9829 | 29.93 | 2 | 1560.8 | 9.9 |
| 0 4 14 | 2.9726 | 30.04 | 2 | 675.9 | 1.8 |
| 1 −2 11 | 2.9694 | 30.07 | 2 | 789.3 | 2.5 |
| 1 2 −11 | 2.9408 | 30.37 | 2 | 889.2 | 3.1 |
| 0 4 −11 | 2.8973 | 30.84 | 2 | 689.9 | 1.8 |
| −1 2 13 | 2.8870 | 30.95 | 2 | 627.5 | 1.5 |
| 1 −2 12 | 2.8297 | 31.59 | 2 | 675.3 | 1.6 |
| 0 4 15 | 2.8269 | 31.63 | 2 | 742.6 | 2.0 |
| 1 6 3 | 2.7587 | 32.43 | 2 | 839.1 | 2.4 |
| 0 4 −12 | 2.7568 | 32.45 | 2 | 883.6 | 2.7 |
| 1 6 2 | 2.7558 | 32.46 | 2 | 928.7 | 2.9 |
| 1 6 4 | 2.7518 | 32.51 | 2 | 957.9 | 3.1 |
| 1 6 1 | 2.7431 | 32.62 | 2 | 998.9 | 3.4 |
| 1 6 5 | 2.7353 | 32.71 | 2 | 982.5 | 3.2 |
| 1 6 0 | 2.7211 | 32.89 | 2 | 822.0 | 2.2 |
| −1 6 2 | 2.7106 | 33.02 | 2 | 895.0 | 2.6 |
| −1 6 3 | 2.7102 | 33.02 | 2 | 893.1 | 2.6 |
| −1 6 1 | 2.7016 | 33.13 | 2 | 1010.9 | 3.3 |
| −1 6 4 | 2.7006 | 33.15 | 2 | 1050.5 | 3.6 |
| 0 4 16 | 2.6914 | 33.26 | 2 | 1591.3 | 8.2 |
| 1 −6 0 | 2.6836 | 33.36 | 2 | 793.5 | 2.0 |
| −1 6 5 | 2.6819 | 33.38 | 2 | 874.7 | 2.5 |
| −1 1 15 | 2.6487 | 33.81 | 2 | 1892.7 | 11.2 |
| −1 5 11 | 2.6344 | 34.00 | 2 | 1253.8 | 4.8 |
| 0 4 −13 | 2.6264 | 34.11 | 2 | 1230.1 | 4.6 |
| 1 −1 15 | 2.5807 | 34.73 | 2 | 1827.3 | 9.8 |
| 2 0 0 | 2.5793 | 34.75 | 2 | 912.3 | 2.4 |
| 2 0 1 | 2.5780 | 34.77 | 2 | 884.1 | 2.3 |
| 2 0 −1 | 2.5726 | 34.85 | 2 | 947.3 | 2.6 |
| 2 0 2 | 2.5686 | 34.90 | 2 | 972.6 | 2.8 |
| 0 4 17 | 2.5657 | 34.94 | 2 | 1609.9 | 7.5 |
| 2 0 −2 | 2.5580 | 35.05 | 2 | 865.3 | 2.2 |
| −1 5 12 | 2.5566 | 35.07 | 2 | 1633.7 | 7.7 |
| 1 −5 8 | 2.5528 | 35.13 | 2 | 1223.6 | 4.3 |
| 2 0 3 | 2.5516 | 35.14 | 2 | 925.9 | 2.5 |
| 2 0 −3 | 2.5360 | 35.37 | 2 | 744.1 | 1.6 |
| −1 1 16 | 2.5250 | 35.52 | 2 | 919.7 | 2.4 |
| 0 4 −14 | 2.5055 | 35.81 | 2 | 1793.0 | 8.8 |
| 2 −2 0 | 2.4798 | 36.20 | 2 | 1789.7 | 8.6 |
| 1 −5 9 | 2.4743 | 36.28 | 2 | 1497.5 | 6.0 |
| 2 2 −3 | 2.4416 | 36.78 | 2 | 1076.5 | 3.0 |
| 0 0 19 | 2.4284 | 36.99 | 2 | 861.4 | 1.9 |
| 2 2 6 | 2.4242 | 37.05 | 2 | 1472.2 | 5.5 |
| 0 8 3 | 2.4182 | 37.15 | 2 | 2106.1 | 11.3 |
| 2 2 −4 | 2.4100 | 37.28 | 2 | 1655.0 | 6.9 |
| 2 2 7 | 2.3896 | 37.61 | 2 | 1252.9 | 3.9 |
| 1 7 8 | 2.3812 | 37.75 | 2 | 1701.9 | 7.1 |
| 1 7 −2 | 2.3663 | 38.00 | 2 | 1642.5 | 6.5 |
| 1 7 −3 | 2.3314 | 38.59 | 2 | 922.7 | 2.0 |
| 0 0 20 | 2.3070 | 39.01 | 2 | 2642.1 | 15.9 |
| −2 2 10 | 2.2112 | 40.77 | 2 | 1631.5 | 5.5 |
| 0 8 13 | 2.1657 | 41.67 | 2 | 2313.6 | 10.5 |
| 2 −2 10 | 2.1583 | 41.82 | 2 | 1588.4 | 4.9 |
| 0 8 −7 | 2.1188 | 42.64 | 2 | 2197.0 | 9.0 |
| 1 3 21 | 2.0440 | 44.28 | 2 | 1010.5 | 1.8 |
| 2 6 3 | 2.0338 | 44.51 | 2 | 1522.8 | 3.9 |
| −2 6 6 | 1.9708 | 46.02 | 2 | 1043.0 | 1.7 |
| 1 3 −19 | 1.9705 | 46.02 | 2 | 1591.3 | 4.0 |
| 1 3 22 | 1.9682 | 46.08 | 2 | 1330.4 | 2.8 |
| −2 6 7 | 1.9558 | 46.39 | 2 | 1285.9 | 2.6 |
| 2 2 16 | 1.9533 | 46.45 | 2 | 1112.3 | 1.9 |
| 2 −6 3 | 1.9456 | 46.65 | 2 | 1102.3 | 1.9 |
| −1 9 8 | 1.9400 | 46.79 | 2 | 1532.7 | 3.6 |
| 1 7 18 | 1.9314 | 47.01 | 2 | 1410.1 | 3.0 |
| 2 2 −14 | 1.9312 | 47.01 | 2 | 1494.1 | 3.3 |
| 2 −6 4 | 1.9258 | 47.15 | 2 | 1134.3 | 1.9 |
| 1 −9 2 | 1.9139 | 47.47 | 2 | 1496.7 | 3.3 |
| 1 7 −12 | 1.9077 | 47.63 | 2 | 1251.3 | 2.3 |
| 2 2 17 | 1.9019 | 47.78 | 2 | 1139.1 | 1.9 |
| 2 6 −7 | 1.8620 | 48.87 | 2 | 1344.6 | 2.5 |
| 2 6 13 | 1.8600 | 48.93 | 2 | 1424.0 | 2.8 |
| −1 5 22 | 1.8453 | 49.35 | 2 | 1582.1 | 3.4 |
| 1 −5 19 | 1.7849 | 51.13 | 2 | 1347.5 | 2.2 |
| −1 1 25 | 1.7464 | 52.35 | 2 | 1222.5 | 1.8 |
| −2 2 20 | 1.7141 | 53.41 | 2 | 1275.7 | 1.8 |
| 1 −1 25 | 1.7135 | 53.43 | 2 | 1163.7 | 1.5 |
| 0 4 27 | 1.7097 | 53.56 | 2 | 1615.5 | 2.9 |
| 0 8 23 | 1.6919 | 54.17 | 2 | 1567.2 | 2.7 |
| −1 9 18 | 1.6847 | 54.42 | 2 | 1385.2 | 2.1 |
| −2 6 17 | 1.6841 | 54.44 | 2 | 1233.8 | 1.6 |
| 0 4 −24 | 1.6801 | 54.58 | 2 | 1702.5 | 3.1 |
| 1 11 4 | 1.6739 | 54.80 | 2 | 1188.2 | 1.5 |
| 2 −2 20 | 1.6651 | 55.11 | 2 | 1197.9 | 1.5 |
| 0 8 −17 | 1.6475 | 55.75 | 2 | 1350.5 | 1.9 |
| 0 12 9 | 1.5991 | 57.59 | 2 | 1386.6 | 1.8 |

### Limits

As a test, six supercells were drawn from the harmonic phonons' own distribution of displacements, with zero-point motion. This is the rms force that the harmonic constants miss in them, as a share of the whole, at the first of 100, 300 and 600 K where it passes 40%. A large share need not shift an element's mean frequency much.

| T (K) | All atoms of S9 | Hg | Fr |
| --- | --- | --- | --- |
| 100 | 55% | 62% | 52% |

Texture, absorption, anomalous scattering and diffuse scattering are left out. The peaks' angles have no error bar, since PET-MAD's relaxed structure is too far from DFT's for their lines to be compared. No thermal expansion could be calculated for S9, so its cell is the static one, and a warm sample's lines would shift. For these phonons DFT's structure of S9 was relaxed afresh in PET-MAD, which changed it by 11.3% in volume and up to 0.70 Å in an atom's place. Only the thermal motion and expansion come from the result, which can differ from the search's structure too. With the force constants interpolated between the supercell's own wave vectors, S9 has imaginary modes down to 0.20i THz, which are left out of any sum that meets them. At q = (−1/3, −1/15, 4/15) in the conventional cell's reciprocal axes, interpolation gives 0.20i THz, and a supercell that holds that wave vector gives 0.40 THz. So that mode is an artefact of the interpolation. In S9 55% of the rms force at 100 K isn't harmonic, so its values at that temperature and above are rough. No neutron scattering length is tabulated for Fr in pymatgen, so there is no neutron pattern.

## Local structure and the atoms' vibrations of polymorph S9

The potential here is PET-MAD (pet-mad-s v1.6.0), an open one that learned r²SCAN and covers these elements. It has no spin–orbit coupling, and no bar covers that. Fr is given a mass of 223.02, and the heat and damage of radioactive decay are left out.

Total scattering and X-ray absorption fine structure see distances between atoms, blurred by vibration. Neighbours tend to move together, so the blur is less than their separate motions would give. For two atoms joined by the unit vector d, the mean square relative displacement is σ² = d·U₁·d + d·U₂·d − 2⟨(d·u₁)(d·u₂)⟩, where U is an atom's own mean square displacement and the last term is summed over all the phonons with their phases.

### Polymorph S9

The phonons are PET-MAD's, from a supercell of 192 atoms and a mesh of 22×6×2 wave vectors. Distances are those of its static structure, with no thermal expansion.

#### Near contacts

Each row is a set of contacts that symmetry makes equal, in the first shell of its two elements. Two elements are listed if their shortest distance is within 1.25 times the larger of their nearest-neighbour distances. A shell ends at the widest gap in their distances that begins within 1.35 times the shortest. σ² is in Å². The last column is the share of the two atoms' separate motion at 300 K that their moving together removes.

| Pair | Length (Å) | In the primitive cell | σ² at 20 K | σ² at 100 K | σ² at 200 K | σ² at 300 K | σ² at 450 K | σ² at 600 K | Correlation |
| --- | --- | --- | --- | --- | --- | --- | --- | --- | --- |
| Hg–Hg | 3.014 | 1 | 0.0036 | 0.0103 | 0.0200 | 0.0299 | 0.0447 | 0.0595 | 71% |
| Hg–Hg | 3.033 | 1 | 0.0037 | 0.0109 | 0.0211 | 0.0315 | 0.0472 | 0.0628 | 63% |
| Hg–Hg | 3.034 | 1 | 0.0039 | 0.0117 | 0.0229 | 0.0342 | 0.0512 | 0.0682 | 70% |
| Hg–Hg | 3.058 | 1 | 0.0039 | 0.0118 | 0.0229 | 0.0342 | 0.0512 | 0.0682 | 58% |
| Hg–Hg | 3.058 | 1 | 0.0040 | 0.0122 | 0.0237 | 0.0355 | 0.0531 | 0.0707 | 61% |
| Hg–Hg | 3.068 | 1 | 0.0043 | 0.0137 | 0.0267 | 0.0399 | 0.0598 | 0.0796 | 58% |
| Hg–Hg | 3.096 | 1 | 0.0047 | 0.0152 | 0.0298 | 0.0445 | 0.0666 | 0.0887 | 56% |
| Hg–Hg | 3.119 | 1 | 0.0050 | 0.0166 | 0.0326 | 0.0488 | 0.0731 | 0.0974 | 47% |
| Hg–Hg | 3.290 | 1 | 0.0107 | 0.0446 | 0.0885 | 0.1326 | 0.1988 | 0.2650 | 5% |
| Hg–Hg | 3.333 | 1 | 0.0132 | 0.0571 | 0.1136 | 0.1702 | 0.2552 | 0.3403 | −11% |
| Hg–Hg | 3.701 | 1 | 0.0191 | 0.0863 | 0.1719 | 0.2577 | 0.3865 | 0.5153 | −27% |
| Hg–Hg | 3.813 | 1 | 0.0140 | 0.0609 | 0.1211 | 0.1815 | 0.2722 | 0.3629 | −9% |
| Fr–Hg | 3.828 | 1 | 0.0042 | 0.0133 | 0.0260 | 0.0389 | 0.0583 | 0.0776 | 55% |
| Fr–Hg | 3.842 | 1 | 0.0043 | 0.0137 | 0.0268 | 0.0400 | 0.0599 | 0.0798 | 51% |
| Fr–Hg | 3.850 | 1 | 0.0043 | 0.0139 | 0.0272 | 0.0406 | 0.0608 | 0.0810 | 52% |
| Fr–Hg | 3.853 | 1 | 0.0042 | 0.0130 | 0.0255 | 0.0381 | 0.0570 | 0.0760 | 50% |
| Fr–Hg | 3.860 | 1 | 0.0049 | 0.0166 | 0.0326 | 0.0487 | 0.0729 | 0.0972 | 55% |
| Fr–Hg | 3.861 | 1 | 0.0043 | 0.0138 | 0.0270 | 0.0404 | 0.0605 | 0.0806 | 49% |
| Fr–Hg | 3.869 | 1 | 0.0045 | 0.0145 | 0.0285 | 0.0426 | 0.0637 | 0.0849 | 51% |
| Fr–Hg | 3.872 | 1 | 0.0045 | 0.0148 | 0.0289 | 0.0432 | 0.0648 | 0.0863 | 48% |
| Fr–Hg | 3.881 | 1 | 0.0047 | 0.0156 | 0.0305 | 0.0457 | 0.0684 | 0.0911 | 49% |
| Fr–Hg | 3.882 | 1 | 0.0048 | 0.0160 | 0.0315 | 0.0471 | 0.0706 | 0.0941 | 46% |
| Fr–Hg | 3.890 | 1 | 0.0048 | 0.0161 | 0.0316 | 0.0473 | 0.0708 | 0.0944 | 50% |
| Fr–Hg | 3.904 | 1 | 0.0055 | 0.0194 | 0.0383 | 0.0572 | 0.0857 | 0.1143 | 47% |
| Fr–Hg | 3.907 | 1 | 0.0051 | 0.0175 | 0.0344 | 0.0514 | 0.0770 | 0.1026 | 48% |
| Fr–Hg | 3.911 | 1 | 0.0048 | 0.0160 | 0.0315 | 0.0471 | 0.0705 | 0.0940 | 50% |
| Fr–Hg | 3.912 | 1 | 0.0055 | 0.0197 | 0.0388 | 0.0580 | 0.0869 | 0.1158 | 48% |
| Fr–Hg | 3.914 | 1 | 0.0048 | 0.0159 | 0.0313 | 0.0468 | 0.0701 | 0.0934 | 46% |
| Fr–Hg | 3.915 | 1 | 0.0047 | 0.0157 | 0.0308 | 0.0461 | 0.0691 | 0.0920 | 47% |
| Fr–Hg | 3.916 | 1 | 0.0050 | 0.0171 | 0.0335 | 0.0501 | 0.0751 | 0.1001 | 44% |
| Fr–Hg | 3.922 | 1 | 0.0049 | 0.0167 | 0.0328 | 0.0491 | 0.0735 | 0.0980 | 45% |
| Fr–Hg | 3.924 | 1 | 0.0048 | 0.0162 | 0.0317 | 0.0475 | 0.0711 | 0.0947 | 46% |
| Fr–Hg | 3.927 | 1 | 0.0049 | 0.0166 | 0.0327 | 0.0489 | 0.0732 | 0.0976 | 47% |
| Fr–Hg | 3.932 | 1 | 0.0052 | 0.0178 | 0.0351 | 0.0525 | 0.0786 | 0.1047 | 51% |
| Fr–Hg | 3.933 | 1 | 0.0046 | 0.0153 | 0.0300 | 0.0449 | 0.0672 | 0.0896 | 46% |
| Fr–Hg | 3.940 | 1 | 0.0056 | 0.0198 | 0.0391 | 0.0585 | 0.0876 | 0.1168 | 44% |
| Fr–Hg | 3.957 | 1 | 0.0055 | 0.0195 | 0.0384 | 0.0574 | 0.0860 | 0.1146 | 46% |
| Fr–Hg | 3.958 | 1 | 0.0058 | 0.0209 | 0.0412 | 0.0617 | 0.0924 | 0.1232 | 45% |
| Fr–Hg | 3.963 | 1 | 0.0055 | 0.0197 | 0.0388 | 0.0580 | 0.0869 | 0.1158 | 41% |
| Fr–Hg | 3.971 | 1 | 0.0057 | 0.0205 | 0.0405 | 0.0605 | 0.0907 | 0.1209 | 40% |
| Fr–Hg | 3.973 | 1 | 0.0061 | 0.0221 | 0.0437 | 0.0654 | 0.0980 | 0.1306 | 46% |
| Fr–Hg | 3.978 | 1 | 0.0049 | 0.0167 | 0.0329 | 0.0491 | 0.0736 | 0.0981 | 45% |
| Fr–Hg | 3.979 | 1 | 0.0055 | 0.0196 | 0.0387 | 0.0579 | 0.0867 | 0.1155 | 46% |
| Fr–Hg | 3.983 | 1 | 0.0052 | 0.0182 | 0.0358 | 0.0535 | 0.0802 | 0.1069 | 44% |
| Fr–Hg | 3.986 | 1 | 0.0059 | 0.0216 | 0.0425 | 0.0637 | 0.0954 | 0.1271 | 44% |
| Fr–Hg | 3.989 | 1 | 0.0062 | 0.0228 | 0.0451 | 0.0675 | 0.1012 | 0.1348 | 44% |
| Fr–Hg | 3.997 | 1 | 0.0065 | 0.0244 | 0.0482 | 0.0722 | 0.1082 | 0.1442 | 39% |
| Fr–Hg | 4.002 | 1 | 0.0060 | 0.0218 | 0.0431 | 0.0644 | 0.0965 | 0.1287 | 41% |
| Fr–Hg | 4.006 | 1 | 0.0062 | 0.0227 | 0.0449 | 0.0672 | 0.1007 | 0.1342 | 41% |
| Fr–Hg | 4.008 | 1 | 0.0063 | 0.0235 | 0.0465 | 0.0696 | 0.1043 | 0.1390 | 40% |
| Fr–Hg | 4.033 | 1 | 0.0055 | 0.0194 | 0.0382 | 0.0572 | 0.0857 | 0.1142 | 41% |
| Fr–Hg | 4.037 | 1 | 0.0061 | 0.0225 | 0.0445 | 0.0666 | 0.0998 | 0.1331 | 40% |
| Fr–Hg | 4.037 | 1 | 0.0059 | 0.0213 | 0.0420 | 0.0628 | 0.0941 | 0.1255 | 40% |
| Fr–Hg | 4.047 | 1 | 0.0060 | 0.0219 | 0.0432 | 0.0647 | 0.0969 | 0.1292 | 39% |
| Fr–Hg | 4.060 | 1 | 0.0080 | 0.0319 | 0.0632 | 0.0946 | 0.1418 | 0.1890 | 38% |
| Fr–Hg | 4.065 | 1 | 0.0078 | 0.0306 | 0.0606 | 0.0908 | 0.1361 | 0.1814 | 38% |
| Fr–Hg | 4.080 | 1 | 0.0072 | 0.0279 | 0.0553 | 0.0828 | 0.1241 | 0.1654 | 34% |
| Fr–Hg | 4.084 | 1 | 0.0068 | 0.0257 | 0.0509 | 0.0761 | 0.1141 | 0.1521 | 39% |
| Fr–Hg | 4.114 | 1 | 0.0071 | 0.0273 | 0.0540 | 0.0809 | 0.1212 | 0.1615 | 37% |
| Fr–Hg | 4.207 | 1 | 0.0066 | 0.0246 | 0.0486 | 0.0727 | 0.1089 | 0.1452 | 33% |
| Fr–Fr | 4.488 | 1 | 0.0042 | 0.0137 | 0.0268 | 0.0401 | 0.0600 | 0.0800 | 40% |
| Fr–Fr | 4.602 | 1 | 0.0048 | 0.0166 | 0.0326 | 0.0488 | 0.0731 | 0.0974 | 28% |
| Fr–Fr | 4.618 | 1 | 0.0046 | 0.0155 | 0.0304 | 0.0454 | 0.0680 | 0.0907 | 30% |
| Fr–Fr | 4.657 | 1 | 0.0046 | 0.0157 | 0.0309 | 0.0462 | 0.0692 | 0.0923 | 28% |

Where a shell is narrow, a measurement sees its thermal σ² and the static variance of its lengths added together. By kind, and split at any gap of over 0.2 Å, these are:

| Pair | Contacts in the primitive cell | Mean length (Å) | Static variance (Å²) | Thermal σ² at 20 K (Å²) | At 300 K | Range of lengths (Å) | Range of σ² at 300 K |
| --- | --- | --- | --- | --- | --- | --- | --- |
| Hg–Hg from 3.01 Å | 10 | 3.110 | 0.0110 | 0.0057 | 0.0601 | 3.014 to 3.333 | 0.0299 to 0.1702 |
| Hg–Hg from 3.70 Å | 2 | 3.757 | 0.0031 | 0.0165 | 0.2196 | 3.701 to 3.813 | 0.1815 to 0.2577 |
| Fr–Hg | 48 | 3.957 | 0.0063 | 0.0055 | 0.0572 | 3.828 to 4.207 | 0.0381 to 0.0946 |
| Fr–Fr | 4 | 4.591 | 0.0040 | 0.0045 | 0.0451 | 4.488 to 4.657 | 0.0401 to 0.0488 |

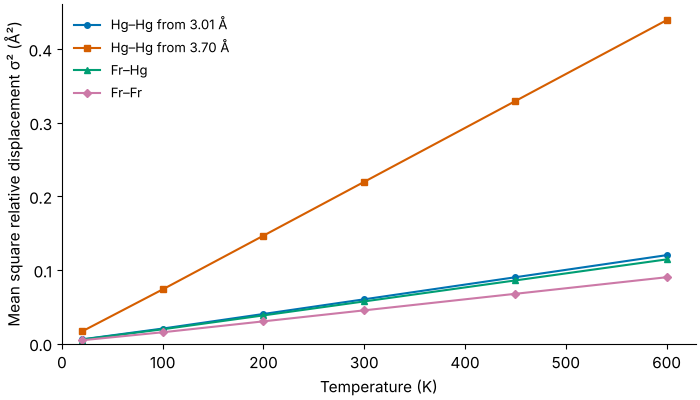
The mean σ² of each kind of near contact in S9. A stiff bond has a small value that rises slowly.

#### Pair distribution

Every pair within 13.5 Å adds a Gaussian of variance σ² at its distance. With ρᵢⱼ(r) the pairs of two elements per Å and per atom, each counted from both of its atoms, ρ the atoms per Å³ and w an element's weight, G(r) = Σ wᵢ·wⱼ·ρᵢⱼ(r)/(⟨w⟩²·r) − 4πr·ρ. Here ρ = 1/106.820. For X-rays w is taken as the atomic number. At 300 K, in 1/Å²:

| r (Å) | X-rays |
| --- | --- |
| 1.20 | −0.14 |
| 1.30 | −0.15 |
| 1.40 | −0.16 |
| 1.50 | −0.18 |
| 1.60 | −0.19 |
| 1.70 | −0.20 |
| 1.80 | −0.21 |
| 1.90 | −0.22 |
| 2.00 | −0.24 |
| 2.10 | −0.25 |
| 2.20 | −0.26 |
| 2.30 | −0.27 |
| 2.40 | −0.28 |
| 2.50 | −0.29 |
| 2.60 | −0.29 |
| 2.70 | −0.27 |
| 2.80 | −0.23 |
| 2.90 | −0.17 |
| 3.00 | −0.14 |
| 3.10 | −0.15 |
| 3.20 | −0.20 |
| 3.30 | −0.25 |
| 3.40 | −0.26 |
| 3.50 | −0.21 |
| 3.60 | −0.08 |
| 3.70 | 0.10 |
| 3.80 | 0.26 |
| 3.90 | 0.34 |
| 4.00 | 0.29 |
| 4.10 | 0.13 |
| 4.20 | −0.05 |
| 4.30 | −0.20 |
| 4.40 | −0.30 |
| 4.50 | −0.35 |
| 4.60 | −0.35 |
| 4.70 | −0.32 |
| 4.80 | −0.24 |
| 4.90 | −0.10 |
| 5.00 | 0.07 |
| 5.10 | 0.27 |
| 5.20 | 0.46 |
| 5.30 | 0.61 |
| 5.40 | 0.71 |
| 5.50 | 0.77 |
| 5.60 | 0.77 |
| 5.70 | 0.68 |
| 5.80 | 0.51 |
| 5.90 | 0.33 |
| 6.00 | 0.20 |
| 6.10 | 0.22 |
| 6.20 | 0.45 |
| 6.30 | 0.80 |
| 6.40 | 0.96 |
| 6.50 | 0.74 |
| 6.60 | 0.32 |
| 6.70 | −0.02 |
| 6.80 | −0.20 |
| 6.90 | −0.28 |
| 7.00 | −0.32 |
| 7.10 | −0.34 |
| 7.20 | −0.36 |
| 7.30 | −0.40 |
| 7.40 | −0.45 |
| 7.50 | −0.50 |
| 7.60 | −0.55 |
| 7.70 | −0.59 |
| 7.80 | −0.59 |
| 7.90 | −0.56 |
| 8.00 | −0.49 |

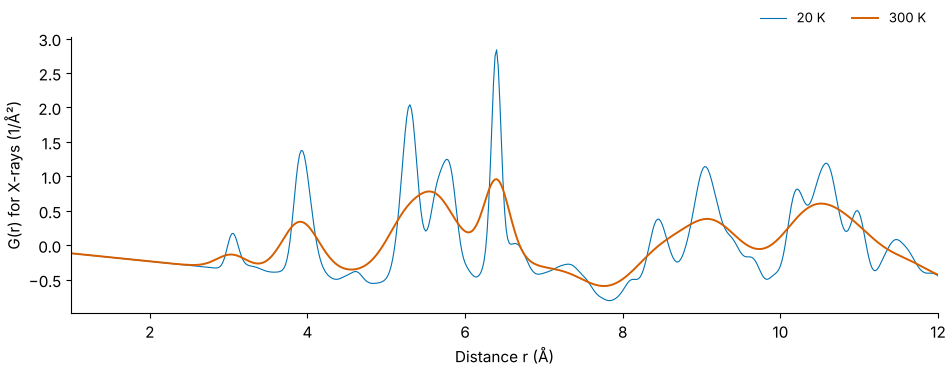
The reduced pair distribution function of S9 at 20 and 300 K, weighted for X-rays. The peaks' widths come from harmonic vibration alone, with no instrument's blur.

#### Kinetic energies and isotopes

An atom's kinetic energy K is half of its share of every mode's energy, and its mean force constant is its mass times its mean square angular frequency. K exceeds the classical 3kT/2 by an amount that, when hot, goes as the force constant over the mass, so among one element's sites the stiffest draws the heavy isotopes most. Modes too soft to count elsewhere are given their classical energy here. For a nominal isotope one unit heavier than the element's mean mass m, whether or not it has one, ln β = (K/kT − 3/2)/(m + 1), to first order in the mass. For the first site below at 300 K that is (38.886/25.852 − 1.5)/(200.59 + 1) = 0.02×10⁻³. Between two phases at equilibrium the difference of their 1000 ln β is the vibrational part of the fractionation, per thousand. In the heaviest elements the nucleus's size matters more.

| Element | Atoms | Nearest neighbour (Å) | K at 20 K (meV) | K at 300 K | K at 600 K | Force constant (N/m) | 1000 ln β at 300 K | At 600 K |
| --- | --- | --- | --- | --- | --- | --- | --- | --- |
| Hg | 1 | 3.058 | 3.996 | 38.886 | 77.610 | 17 | 0.02 | 0.01 |
| Hg | 1 | 3.033 | 3.953 | 38.884 | 77.609 | 17 | 0.02 | 0.01 |
| Hg | 1 | 3.058 | 3.991 | 38.886 | 77.610 | 17 | 0.02 | 0.01 |
| Hg | 1 | 3.033 | 4.006 | 38.889 | 77.611 | 18 | 0.02 | 0.01 |
| Hg | 1 | 3.014 | 3.898 | 38.880 | 77.607 | 16 | 0.02 | 0.00 |
| Hg | 1 | 3.058 | 3.849 | 38.875 | 77.604 | 15 | 0.02 | 0.00 |
| Hg | 1 | 3.014 | 3.869 | 38.878 | 77.606 | 16 | 0.02 | 0.00 |
| Hg | 1 | 3.058 | 3.901 | 38.879 | 77.606 | 16 | 0.02 | 0.00 |
| Fr | 1 | 5.213 | 4.336 | 38.922 | 77.628 | 26 | 0.02 | 0.01 |
| Fr | 1 | 5.213 | 4.320 | 38.920 | 77.627 | 25 | 0.02 | 0.01 |
| Fr | 1 | 5.193 | 4.469 | 38.933 | 77.633 | 27 | 0.03 | 0.01 |
| Fr | 1 | 5.228 | 4.418 | 38.928 | 77.631 | 27 | 0.03 | 0.01 |
| Fr | 1 | 5.245 | 4.438 | 38.930 | 77.632 | 27 | 0.03 | 0.01 |
| Fr | 1 | 5.184 | 4.461 | 38.933 | 77.633 | 27 | 0.03 | 0.01 |
| Fr | 1 | 5.214 | 4.442 | 38.931 | 77.633 | 27 | 0.03 | 0.01 |
| Fr | 1 | 5.229 | 4.367 | 38.927 | 77.630 | 26 | 0.03 | 0.01 |
| Fr | 1 | 5.275 | 4.066 | 38.895 | 77.615 | 21 | 0.02 | 0.01 |
| Fr | 1 | 5.195 | 4.460 | 38.933 | 77.633 | 27 | 0.03 | 0.01 |
| Fr | 1 | 5.283 | 4.071 | 38.898 | 77.616 | 21 | 0.02 | 0.01 |
| Fr | 1 | 5.195 | 4.075 | 38.900 | 77.617 | 22 | 0.02 | 0.01 |
| Fr | 1 | 4.983 | 3.476 | 38.847 | 77.591 | 12 | 0.01 | 0.00 |
| Fr | 1 | 5.167 | 4.073 | 38.901 | 77.617 | 22 | 0.02 | 0.01 |
| Fr | 1 | 3.882 | 3.979 | 38.887 | 77.610 | 19 | 0.02 | 0.00 |
| Fr | 1 | 3.828 | 4.137 | 38.900 | 77.617 | 22 | 0.02 | 0.01 |
| Fr | 1 | 3.850 | 4.113 | 38.897 | 77.616 | 21 | 0.02 | 0.01 |
| Fr | 1 | 3.861 | 4.170 | 38.901 | 77.618 | 22 | 0.02 | 0.01 |
| Fr | 1 | 5.267 | 4.403 | 38.929 | 77.632 | 27 | 0.03 | 0.01 |
| Fr | 1 | 5.151 | 4.491 | 38.936 | 77.635 | 28 | 0.03 | 0.01 |
| Fr | 1 | 5.149 | 4.575 | 38.944 | 77.639 | 29 | 0.03 | 0.01 |
| Fr | 1 | 5.149 | 4.390 | 38.926 | 77.630 | 26 | 0.03 | 0.01 |
| Fr | 1 | 5.225 | 4.273 | 38.916 | 77.625 | 24 | 0.02 | 0.01 |
| Fr | 1 | 5.193 | 4.491 | 38.936 | 77.635 | 28 | 0.03 | 0.01 |
| Fr | 1 | 5.184 | 4.409 | 38.928 | 77.631 | 27 | 0.03 | 0.01 |
| Fr | 1 | 5.240 | 4.358 | 38.923 | 77.628 | 26 | 0.03 | 0.01 |
| Fr | 1 | 5.183 | 4.477 | 38.935 | 77.635 | 28 | 0.03 | 0.01 |
| Fr | 1 | 5.183 | 4.287 | 38.916 | 77.625 | 24 | 0.02 | 0.01 |
| Fr | 1 | 5.138 | 4.161 | 38.907 | 77.621 | 23 | 0.02 | 0.01 |
| Fr | 1 | 5.138 | 4.629 | 38.951 | 77.643 | 31 | 0.03 | 0.01 |
| Fr | 1 | 4.983 | 4.407 | 38.930 | 77.632 | 27 | 0.03 | 0.01 |
| Fr | 1 | 5.167 | 4.627 | 38.951 | 77.642 | 31 | 0.03 | 0.01 |
| Fr | 1 | 5.243 | 4.671 | 38.953 | 77.643 | 31 | 0.03 | 0.01 |
| Fr | 1 | 5.243 | 4.032 | 38.894 | 77.614 | 21 | 0.02 | 0.01 |
| Fr | 1 | 3.842 | 4.328 | 38.916 | 77.625 | 24 | 0.02 | 0.01 |
| Fr | 1 | 3.881 | 4.153 | 38.902 | 77.618 | 22 | 0.02 | 0.01 |
| Fr | 1 | 3.940 | 3.986 | 38.886 | 77.610 | 19 | 0.02 | 0.00 |
| Fr | 1 | 3.916 | 3.967 | 38.885 | 77.610 | 19 | 0.02 | 0.00 |
| Fr | 1 | 5.151 | 4.164 | 38.908 | 77.621 | 23 | 0.02 | 0.01 |
| Fr | 1 | 5.210 | 4.685 | 38.956 | 77.645 | 31 | 0.03 | 0.01 |

### Limits

As a test, six supercells were drawn from the harmonic phonons' own distribution of displacements, with zero-point motion. This is the rms force that the harmonic constants miss in them, as a share of the whole, at the first of 100, 300 and 600 K where it passes 40%. A large share need not shift an element's mean frequency much.

| T (K) | All atoms of S9 | Hg | Fr |
| --- | --- | --- | --- |
| 100 | 55% | 62% | 52% |

The motion is harmonic, so the peaks are symmetric. These values have no error bar of their own. For these phonons DFT's structure of S9 was relaxed afresh in PET-MAD, which changed it by 11.3% in volume and up to 0.70 Å in an atom's place. The phonons are those of the result, which can differ from the search's structure too. With the force constants interpolated between the supercell's own wave vectors, S9 has imaginary modes down to 0.20i THz, which are left out of any sum that meets them. At q = (−1/3, −1/15, 4/15) in the conventional cell's reciprocal axes, interpolation gives 0.20i THz, and a supercell that holds that wave vector gives 0.40 THz. So that mode is an artefact of the interpolation. In S9 55% of the rms force at 100 K isn't harmonic, so its values at that temperature and above are rough. The list of Fr–Fr contacts stops at a gap after 4.657 Å. The next, at 4.983 Å, is still a close one, so the count doesn't give the coordination number. No neutron scattering length is tabulated for Fr in pymatgen, so no G(r) is given for neutrons.
